# Simulated properties of YbVPSe2NO13, polymorph F1

The nominal charges in YbVPSe2NO13 are Yb +3, V +5, P +5, Se +4, N +5 and O -2. A structure search gave the polymorphs and their orderings their names. “The learned potential” is the interatomic potential of that search. Our DFT code, like VASP, is a plane-wave DFT code. r²SCAN+EpsX is a hybrid whose share of exact exchange is set by the crystal's calculated ε∞. These logs supplement a report on the compound, whose other calculations supply the inputs that aren't derived here.

F1-1, one ordering of polymorph F1, as partly relaxed in r²SCAN+rVV10 with no U, in fractional coordinates:
P1; a 5.088, b 6.992, c 7.732, α 90.0, β 107.0, γ 100.9
Yb 0.546 0.379 0.055
V 0.819 0.877 0.480
P 0.145 0.269 0.351
Se 0.877 0.045 0.875
Se 0.631 0.473 0.627
N 0.441 0.752 0.151
O 0.748 0.042 0.627
O 0.650 0.546 0.834
O 0.279 0.647 0.020
O 0.078 0.800 0.602
O 0.953 0.401 0.259
O 0.976 0.060 0.344
O 0.397 0.278 0.284
O 0.540 0.670 0.507
O 0.274 0.335 0.564
O 0.607 0.112 0.924
O 0.105 0.255 0.904
O 0.688 0.709 0.219
O 0.386 0.888 0.224
Yb has 7 O at 2.18–2.51 Å; V has 5 O at 1.57–2.19 Å, not counting any longer bonds; P has 4 O at 1.50–1.61 Å; Se has 3 O at 1.65–1.83 Å; N has 3 O at 1.22–1.31 Å.
By those neighbours, no two Yb share an anion; no two V share an anion; no two P share an anion; no two Se share an anion; no two N share an anion. All the bonds between cations and anions together form a three-dimensional network.

A calculation below may use another cell or other axes, or relax the structure again.

## Magnetism of YbVPSe2NO13, polymorph F1

These runs look for the magnetic ground state. They fix a Hubbard U, try several fillings of the open shells, and go on to compare spin orders where there are any to compare.

Starting structure, polymorph F1 (state F1-1), from a relaxation in r²SCAN+rVV10 that was later run again
atoms  volume (Å³ an atom)
19     13.590

Our DFT code, linear response in r²SCAN+U, polymorph F1, in a first state, with U in = Yb 4.0 eV, cell repeated 2×1×1
Crystal: 38 atoms, lattice volume = 516.420 Å³
Yb (atom 18 and its equivalents): n₀ = 12.9882, χ₀ = -0.0150 eV⁻¹, χ = -0.0149 eV⁻¹, U = 0.509 eV

Mean energy of the shell's filled levels (eV), polymorph F1, and the U at which r²SCAN+U meets HSE06: U in + (HSE06 − at U in) / (at U in + 1 − at U in)
element  measured from                      HSE06   at U in  at U in + 1  U (eV)
Yb       the mean of the filled O p levels  -0.333  -0.423   -0.992       3.84

Our DFT code, linear response in r²SCAN+U, polymorph F1, in the lowest state of the search below, with U in = Yb 3.84 eV, cell repeated 2×1×1
Crystal: 38 atoms, lattice volume = 516.420 Å³
Yb (atom 18 and its equivalents): n₀ = 12.9890, χ₀ = -0.0157 eV⁻¹, χ = -0.0156 eV⁻¹, U = 0.542 eV

Mean energy of the shell's filled levels (eV), polymorph F1, and the U at which r²SCAN+U meets HSE06: U in + (HSE06 − at U in) / (at U in + 1 − at U in)
element  measured from                      HSE06   at U in  at U in + 1  U (eV)
Yb       the mean of the filled O p levels  -0.333  -0.335   -0.902       3.84

U by element, polymorph F1. The U used comes from the state before the last search, as the mean over that element's sites, and the last column is how far it moves when recalculated in that search's lowest state
element  U used (eV)  from              change (eV)
Yb       3.84         matched to HSE06  0.0

Occupation-matrix control in r²SCAN+U, polymorph F1, Yb with 13 electrons: 11 of 11 starts converged (its two orbital bases give 11 distinct high-spin fillings), and the lowest 10 are listed.

start                                                                                     above lowest (eV an ion)  gap (eV)  moments (μB)
↑ x3 y3 z3 x(y2-z2) y(z2-x2) z(x2-y2) xyz, ↓ x3 y3 x(y2-z2) y(z2-x2) z(x2-y2) xyz         0.0000                    2.53      Yb +0.98
↑ z3 xz2 yz2 z(x2-y2) xyz x(x2-3y2) y(3x2-y2), ↓ z3 xz2 z(x2-y2) xyz x(x2-3y2) y(3x2-y2)  0.0667                    2.46      Yb +0.99
↑ x3 y3 z3 x(y2-z2) y(z2-x2) z(x2-y2) xyz, ↓ x3 y3 z3 x(y2-z2) z(x2-y2) xyz               0.0672                    2.46      Yb +0.99
↑ x3 y3 z3 x(y2-z2) y(z2-x2) z(x2-y2) xyz, ↓ x3 y3 z3 x(y2-z2) y(z2-x2) xyz               0.0696                    2.47      Yb +0.99
↑ z3 xz2 yz2 z(x2-y2) xyz x(x2-3y2) y(3x2-y2), ↓ z3 yz2 z(x2-y2) xyz x(x2-3y2) y(3x2-y2)  0.0767                    2.47      Yb +0.99
↑ x3 y3 z3 x(y2-z2) y(z2-x2) z(x2-y2) xyz, ↓ x3 y3 z3 y(z2-x2) z(x2-y2) xyz               0.0778                    2.47      Yb +0.99
↑ x3 y3 z3 x(y2-z2) y(z2-x2) z(x2-y2) xyz, ↓ x3 y3 z3 x(y2-z2) y(z2-x2) z(x2-y2)          0.1077                    2.43      Yb +1.00
↑ x3 y3 z3 x(y2-z2) y(z2-x2) z(x2-y2) xyz, ↓ y3 z3 x(y2-z2) y(z2-x2) z(x2-y2) xyz         0.1348                    2.31      Yb +0.98
↑ x3 y3 z3 x(y2-z2) y(z2-x2) z(x2-y2) xyz, ↓ x3 z3 x(y2-z2) y(z2-x2) z(x2-y2) xyz         0.1463                    2.31      Yb +0.99
↑ z3 xz2 yz2 z(x2-y2) xyz x(x2-3y2) y(3x2-y2), ↓ z3 xz2 yz2 z(x2-y2) xyz y(3x2-y2)        0.2748                    1.98      Yb +0.98

Our DFT code, U-ramping in r²SCAN+U, polymorph F1 (some columns)
ramp step   1: up U = 0.0000 eV  F+E_penalty+E_count = -36212.29538752 eV  (n_scf = 83, accepted)
ramp step   2: up U = 0.2500 eV  F+E_penalty+E_count = -36212.28230153 eV  (n_scf = 19, accepted)
ramp step   3: up U = 0.5000 eV  F+E_penalty+E_count = -36212.26972099 eV  (n_scf = 20, accepted)
ramp step   4: up U = 1.0000 eV  F+E_penalty+E_count = -36212.24596942 eV  (n_scf = 22, accepted)
ramp step   5: up U = 1.5000 eV  F+E_penalty+E_count = -36212.22392105 eV  (n_scf = 23, accepted)
ramp step   6: up U = 2.2500 eV  F+E_penalty+E_count = -36212.19359910 eV  (n_scf = 26, accepted)
ramp step   7: up U = 3.0000 eV  F+E_penalty+E_count = -36212.16603199 eV  (n_scf = 25, accepted)
ramp step   8: up U = 3.7500 eV  F+E_penalty+E_count = -36212.14070251 eV  (n_scf = 26, accepted)
ramp step   9: up U = 3.8400 eV  F+E_penalty+E_count = -36212.13779274 eV  (n_scf = 11, accepted)

The routes to the ground state at that U, polymorph F1. Each is named for its start, which the run is free to leave. The fillings tried have the nominal charge's count of electrons, or one within an electron of it. Where none of them beat the state that the search began with, an element's lowest filling is that state's
route                          E (eV)        gap (eV)  moments (μB)
lowest of all                  -36212.13779  2.532     Yb +0.98
each element's lowest filling  -36212.13779  2.533     Yb +0.98
Our code's search              -36212.13779  2.532     Yb +0.98
U-ramping                      -36212.13779  2.532     Yb +0.98

Unlike fillings after relaxation of the cell and atoms in r²SCAN+U+D4, polymorph F1. The spin orders are calculated on filling 2
state      atoms  volume (Å³ an atom)  space group  E (eV)        gap (eV)  moments (μB)
filling 1  19     13.83                P1           -36213.46214  2.541     Yb +0.98
filling 2  19     13.831               P1           -36213.46214  2.541     Yb +0.98

The primitive cell to which the supercells and wavevectors below refer, and its spins, polymorph F1
a =   5.1303  -0.0047   0.0087  (Å; length 5.130)
b =  -1.3809   6.9055  -0.0036  (Å; length 7.042)
c =  -2.2595  -0.4611   7.4151  (Å; length 7.765)
element  fractional position   moment (μB)
Yb       0.5468 0.3786 0.0553  +0.98

Collinear spin orders in r²SCAN+U, polymorph F1, with the occupation matrices held (which in tests changed such energies by up to about a third): the lowest 14 of 16, each against parallel spins in its own supercell (rows of the matrix on the primitive cell)
supercell    spins  above parallel (meV a primitive cell)  gap (eV)
100/040/001  uuud   0.000                                  2.55
100/030/001  uud    0.000                                  2.57
100/010/004  uuud   0.000                                  2.57
100/020/001  ud     0.000                                  2.56
100/012/004  uudd   0.000                                  2.56
100/010/002  ud     0.000                                  2.58
100/021/002  udud   0.000                                  2.55
101/010/002  ud     0.001                                  2.58
200/010/001  ud     0.001                                  2.58
101/011/002  ud     0.001                                  2.58
101/021/002  uudd   0.001                                  2.56
120/040/001  uudd   0.001                                  2.56
100/011/002  ud     0.001                                  2.56
102/010/004  uudd   0.001                                  2.58

The order that is called the lowest from here on, polymorph F1
uu in 100/010/002

Heisenberg fit, E = −Σ J s·s′ over pairs of unit spins within 8.21 Å, polymorph F1: 16 orders, rms energy 0.001 meV, rms miss of an order that is left out 0.000 meV
pair   distance (Å)  pairs a cell  J (meV)  error (meV)
Yb–Yb  5.13–5.13     1             0.000    0.000
Yb–Yb  7.04–7.04     1             0.000    0.000
Yb–Yb  7.77–7.77     1             0.000    0.000
Yb–Yb  7.85–7.85     1             0.000    0.000
Yb–Yb  7.97–7.97     1             0.000    0.000

Our DFT code, HSE06, polymorph F1, the lowest order, run in supercell 100/010/002
Crystal: 38 atoms, lattice volume = 525.565 Å³
Magnetization: 2.0000 μB (158.0000 up, 156.0000 down)
Absolute magnetization: 2.0592 μB (∫|ρ↑−ρ↓|, with the PAW one-centre terms)
E sigma→0 (E₀):  -72313.336748 eV

Our DFT code, HSE06, polymorph F1, a rival (ud in 100/010/002), run in supercell 100/010/002
Crystal: 38 atoms, lattice volume = 525.565 Å³
Magnetization: 2.0000 μB (158.0000 up, 156.0000 down)
Absolute magnetization: 2.0593 μB (∫|ρ↑−ρ↓|, with the PAW one-centre terms)
E sigma→0 (E₀):  -72313.336753 eV

That rival above the lowest order, polymorph F1. It is the closest among the orders that fit one supercell with the lowest, kept their moments before the hybrid and differ from it in the fitted pairs' alignments. The hybrid's difference is rounded to a hundredth of a meV
functional  meV a primitive cell
r²SCAN+U    0.000
HSE06       -0.000
other orders that lie below that rival in r²SCAN+U and weren't run in HSE06: 5, the nearest within 0.000 meV of the lowest
in the hybrid's run of the rival, some moments turned over or changed size, so its difference can't be relied on to rank these two orders

No Monte Carlo for polymorph F1, as the fit doesn't determine the couplings: the orders' rms energy is under a tenth of a meV
range of the orders' energies, a spin, over k_B (K): 0.0146

The lowest order after its own relaxation in r²SCAN+U+D4, polymorph F1. A supercell has its own k-mesh, so this energy doesn't compare with the primitive cell's
state         atoms  volume (Å³ an atom)  space group  E (eV)        gap (eV)  moments (μB)
lowest order  38     13.831               P1           -72426.92371  2.541     Yb +0.98,+0.98



Our DFT code, the run with spin–orbit coupling, polymorph F1. Fully relativistic potentials give this energy a zero of its own.
r²SCAN+U gives a shell that isn't half full too little orbital moment, in an f shell by several times, so its orbital and total moments here are unreliable
Magnetization: |M| = 1.8322 μB,  M = (+1.8322, +0.0012, -0.0018) μB
E sigma→0 (E₀):  -72360.540963 eV
--- Hubbard shell moments (per corrected site; Tr N in electrons; μ in μ_B) ---
  shell 0 (Yb): Tr N=12.9876  μ_S=(+0.8876, +0.0005, -0.0008)  μ_L=(+0.5942, -0.0137, -0.0033)  μ=(+1.4818, -0.0132, -0.0041)
  shell 1 (Yb): Tr N=12.9876  μ_S=(+0.8876, +0.0005, -0.0008)  μ_L=(+0.5942, -0.0137, -0.0033)  μ=(+1.4818, -0.0132, -0.0041)

Our DFT code, high-frequency dielectric tensor by linear response in HSE06, polymorph F1, and the hybrid's share of exact exchange
  2.817    0.146   -0.070
  0.146    3.123    0.192
 -0.070    0.192    3.161
3 / trace = 3 / 9.101 = 0.33

On the structure relaxed in r2SCAN+EpsX+D4, polymorph F1 (38 atoms, P1, 13.623 Å³ an atom). The gaps are between the points of a coarse k-mesh, and so are upper limits
method and order              E (eV)        gap (eV)  net moment (μB)  moments (μB)
r2SCAN+EpsX+D4, lowest order  -72390.00659  5.488     2.0              Yb +1.00,+1.00
HSE06+D4, lowest order        -72318.75173  3.815     2.0              Yb +0.99,+0.99

The lowest order's own cell after that relaxation, and its moments over 0.3 μB, polymorph F1
a =   5.1033  -0.0106   0.0215  (Å; length 5.103)
b =  -1.3815   6.8680  -0.0326  (Å; length 7.006)
c =   0.6463  -0.9774  14.7821  (Å; length 14.829)
element  fractional position   moment (μB)
Yb       0.5182 0.3776 0.0267  +0.99
Yb       0.0182 0.3776 0.5267  +0.99

### Limits

An order is the lowest only among the collinear ones that were tried, and on the one state of the open shells that they started from. Any temperature is for classical spins with fitted couplings. For an open f shell that isn't half filled, those leave out the shell's large anisotropy, and the temperature is no prediction.

## Charges and bonding of YbVPSe2NO13 in polymorph F1

Values are for ordering F1-1 (P1) alone. It stands for 100% of this polymorph's weight at 300 K, which includes any orderings that have no DFT of their own.

Bader's analysis divides space at the surfaces across which the electron density has no gradient, so that each nucleus has a basin. The basins were found in the density of all electrons, rebuilt from the projector-augmented waves, with the weights of Yu and Trinkle in critic2. The smooth valence density was then added up in them, since a grid can't resolve the cusps at the nuclei.

The cell has 19 atoms, and these vectors in Å, which fix the axes x, y and z and all fractional coordinates: a₁ = (5.0882, 0.0031, -0.0136); a₂ = (1.3233, 6.8660, -0.0105); a₃ = (2.2805, -0.4344, 7.3751). The density is that of r²SCAN+rVV10 in VASP at 600 eV, on a 5×4×3 mesh of k-points, and is tabulated on a grid of 80×100×120 points. A Hubbard U − J of 5.1 eV on the f shell of Yb is added, as calculated in VASP for this composition, chosen within the range tried to match HSE06's moment, and the structure is kept as it was relaxed, without a U and with the relaxation's own spins. The spins are parallel, as in the relaxation, which need not be the lowest order.

```
       N       E                     dE             d eps       ncg     rms          rms(c)
DAV:   1     0.209576225002E+04    0.20958E+04   -0.68257E+04 19730   0.607E+03
DAV:   2     0.270458252411E+03   -0.18253E+04   -0.16508E+04 21224   0.164E+03
DAV:   3    -0.202844285262E+03   -0.47330E+03   -0.44611E+03 21864   0.487E+02
DAV:   4    -0.265528378459E+03   -0.62684E+02   -0.61339E+02 20456   0.162E+02
DAV:   5    -0.271643572832E+03   -0.61152E+01   -0.60350E+01 21472   0.492E+01
DAV:   6    -0.273728297203E+03   -0.20847E+01   -0.20670E+01 22240   0.201E+01    0.135E+02
DAV:   7    -0.205911541068E+03    0.67817E+02   -0.25108E+01 20200   0.899E+01    0.129E+02
DAV:   8    -0.204001302736E+03    0.19102E+01   -0.39546E+01 21328   0.947E+01    0.623E+01
DAV:   9    -0.206494343174E+03   -0.24930E+01   -0.17359E+01 21664   0.133E+02    0.376E+01
DAV:  10    -0.203349707446E+03    0.31446E+01   -0.71339E+00 20760   0.728E+01    0.349E+01
DAV:  11    -0.203689657612E+03   -0.33995E+00   -0.32800E+00 20528   0.151E+01    0.600E+01
DAV:  12    -0.203750100196E+03   -0.60443E-01   -0.35085E-01 20416   0.534E+00    0.663E+01
DAV:  13    -0.203776058762E+03   -0.25959E-01   -0.11098E-01 21832   0.245E+00    0.738E+01
DAV:  14    -0.203778863684E+03   -0.28049E-02   -0.14238E-02 21912   0.226E+00    0.743E+01
DAV:  15    -0.203823852662E+03   -0.44989E-01   -0.42130E-01 21088   0.209E+01    0.721E+01
DAV:  16    -0.203729477927E+03    0.94375E-01   -0.45278E-01 21616   0.114E+01    0.620E+01
DAV:  17    -0.203820605313E+03   -0.91127E-01   -0.95775E-02 21792   0.102E+01    0.575E+01
DAV:  18    -0.203723765330E+03    0.96840E-01   -0.74364E-02 21560   0.689E+00    0.495E+01
DAV:  19    -0.203739987459E+03   -0.16222E-01   -0.21156E-02 22024   0.358E+00    0.381E+01
DAV:  20    -0.203740475647E+03   -0.48819E-03   -0.15198E-02 22144   0.183E+00    0.289E+01
DAV:  21    -0.203745048080E+03   -0.45724E-02   -0.42845E-03 21776   0.792E-01    0.260E+01
DAV:  22    -0.203746735396E+03   -0.16873E-02   -0.16418E-03 22256   0.316E-01    0.252E+01
DAV:  23    -0.203749294119E+03   -0.25587E-02   -0.40557E-04 21912   0.501E-01    0.247E+01
DAV:  24    -0.203744798848E+03    0.44953E-02   -0.12326E-03 21976   0.122E+00    0.199E+01
DAV:  25    -0.203727756252E+03    0.17043E-01   -0.11711E-02 21808   0.371E+00    0.132E+01
DAV:  26    -0.203724273440E+03    0.34828E-02   -0.16673E-02 22080   0.234E+00    0.790E+00
DAV:  27    -0.203725343095E+03   -0.10697E-02   -0.19858E-03 20928   0.148E+00    0.473E+00
DAV:  28    -0.203725676101E+03   -0.33301E-03   -0.73649E-04 22256   0.750E-01    0.394E+00
DAV:  29    -0.203726035630E+03   -0.35953E-03   -0.34420E-04 20792   0.994E-01    0.304E+00
DAV:  30    -0.203726239429E+03   -0.20380E-03   -0.75456E-04 19728   0.186E+00    0.226E+00
DAV:  31    -0.203726668808E+03   -0.42938E-03   -0.69583E-04 20752   0.172E+00    0.829E-01
DAV:  32    -0.203726833874E+03   -0.16507E-03   -0.80333E-04 22320   0.572E-01    0.113E+00
DAV:  33    -0.203726875044E+03   -0.41169E-04   -0.33542E-04 21696   0.113E-01    0.126E+00
DAV:  34    -0.203726879904E+03   -0.48599E-05   -0.59868E-05 16664   0.440E-02    0.122E+00
DAV:  35    -0.203726925174E+03   -0.45270E-04   -0.58584E-06  8584   0.205E-01    0.113E+00
DAV:  36    -0.203726910545E+03    0.14629E-04   -0.35877E-06  7584   0.880E-02    0.127E+00
DAV:  37    -0.203727020401E+03   -0.10986E-03   -0.15166E-05 10320   0.406E-01    0.117E+00
DAV:  38    -0.203727330874E+03   -0.31047E-03   -0.20992E-04 18320   0.150E+00    0.117E+00
DAV:  39    -0.203727367222E+03   -0.36348E-04   -0.95776E-05 17216   0.428E-01    0.121E+00
DAV:  40    -0.203727404552E+03   -0.37330E-04   -0.37678E-05 13176   0.223E-01    0.127E+00
DAV:  41    -0.203727405443E+03   -0.89136E-06   -0.42676E-05 14800   0.421E-02
   1 F= -.20372741E+03 E0= -.20372741E+03  d E =-.724988E-59  mag=     1.0000
```

This is critic2's table, with the atoms in order of atomic number. Volumes are in bohr³, each of 0.14818 Å³. The last column has the valence electrons in each basin, and the columns cp, ncp and mult, which label the sites, aren't used. Nor are Pop and Lap, the sums of the whole density and its Laplacian, which the cusps spoil.

```
* Integrated atomic properties
# Integrable properties 1 to 4
# Id   cp   ncp   Name  Z   mult     Volume            Pop             Lap          electrons
  1    1    1      N    7   --   3.66377880E+01  6.06285940E+00 -1.08485994E-01  4.02930082E+00
  2    2    2      O    8   --   1.00134917E+02  8.97847575E+00  6.20844118E-02  6.97318107E+00
  3    3    3      O    8   --   1.10296609E+02  9.13400681E+00 -4.16308801E-01  7.11314805E+00
  4    4    4      O    8   --   1.01497636E+02  8.50695702E+00 -2.43288079E-01  6.54492644E+00
  5    5    5      O    8   --   1.24095660E+02  8.71438292E+00  5.93743010E-02  6.67981879E+00
  6    6    6      O    8   --   1.10462348E+02  9.56767377E+00  1.50441508E-01  7.48703858E+00
  7    7    7      O    8   --   9.97475361E+01  9.44067937E+00 -3.43865326E-01  7.38532671E+00
  8    8    8      O    8   --   1.00728566E+02  9.55030452E+00  5.92507206E-01  7.49732412E+00
  9    9    9      O    8   --   9.03994980E+01  9.11388606E+00  6.90242113E-02  7.03115927E+00
  10   10   10     O    8   --   1.00578958E+02  9.25560314E+00 -2.78737483E-01  7.27618061E+00
  11   11   11     O    8   --   1.12450543E+02  9.14619214E+00 -2.93902897E-01  7.13530414E+00
  12   12   12     O    8   --   1.00165385E+02  9.08433890E+00  5.25431858E-01  7.12027394E+00
  13   13   13     O    8   --   8.78293371E+01  8.68714379E+00 -1.91890353E-01  6.66180504E+00
  14   14   14     O    8   --   9.81005153E+01  8.58867515E+00 -5.73875497E-02  6.51805519E+00
  15   15   15     P    15  --   2.03592486E+01  1.12198968E+01 -1.58946548E-01  1.25510148E+00
  16   16   16     V    23  --   4.80412751E+01  1.98765261E+01  1.18539726E-01  1.07382321E+01
  17   17   17     Se   34  --   1.13303699E+02  3.08057095E+01  5.32805588E-01  3.94264148E+00
  18   18   18     Se   34  --   1.01845032E+02  3.06647551E+01  2.20554488E-01  3.91124301E+00
  19   19   19     Yb   70  --   8.31679131E+01  6.73239439E+01 -2.37950265E-01  2.16999389E+01
------------------------------------------------------------------------------------------------
  Sum                            1.73984247E+03  2.83722010E+02 -7.20973281E-12  1.37000000E+02
```

critic2 took 3.3 s, reading the grids included, with 16 threads (AMD EPYC).

The basins hold 137.000 of the cell's 137 valence electrons, and fill 257.82 of its 257.82 Å³. An atom's charge is the valence count that the calculation gives it, less the electrons N in its basin. Its radius is that of a sphere of the basin's volume.

The moments are sums of VASP's spin density in soft-edged spheres round the atoms, as large as can be without overlapping (radii Yb 0.99 Å). They miss the spin between the spheres, so they can lie below VASP's projected moments.

| Site | Atoms | Fractional position | Valence | N | Charge (e) | Volume (Å³) | Radius (Å) | Moment in a sphere (μB) |
| --- | --- | --- | --- | --- | --- | --- | --- | --- |
| Yb | 1 | 0.546 0.621 0.945 | 24 | 21.700 | +2.300 | 12.32 | 1.43 | +0.99 |
| V | 1 | 0.819 0.123 0.520 | 13 | 10.738 | +2.262 | 7.12 | 1.19 | 0.00 |
| P | 1 | 0.145 0.731 0.649 | 5 | 1.255 | +3.745 | 3.02 | 0.90 | 0.00 |
| Se1 | 1 | 0.877 0.955 0.125 | 6 | 3.943 | +2.057 | 16.79 | 1.59 | 0.00 |
| Se2 | 1 | 0.631 0.527 0.373 | 6 | 3.911 | +2.089 | 15.09 | 1.53 | 0.00 |
| N | 1 | 0.441 0.248 0.849 | 5 | 4.029 | +0.971 | 5.43 | 1.09 | 0.00 |
| O1 | 1 | 0.748 0.958 0.373 | 6 | 6.973 | -0.973 | 14.84 | 1.52 | 0.00 |
| O2 | 1 | 0.650 0.454 0.166 | 6 | 7.113 | -1.113 | 16.34 | 1.57 | 0.00 |
| O3 | 1 | 0.279 0.353 0.980 | 6 | 6.545 | -0.545 | 15.04 | 1.53 | 0.00 |
| O4 | 1 | 0.078 0.200 0.398 | 6 | 6.680 | -0.680 | 18.39 | 1.64 | 0.00 |
| O5 | 1 | 0.953 0.599 0.741 | 6 | 7.487 | -1.487 | 16.37 | 1.58 | 0.00 |
| O6 | 1 | 0.976 0.940 0.656 | 6 | 7.385 | -1.385 | 14.78 | 1.52 | 0.00 |
| O7 | 1 | 0.397 0.722 0.716 | 6 | 7.497 | -1.497 | 14.93 | 1.53 | 0.00 |
| O8 | 1 | 0.540 0.330 0.493 | 6 | 7.031 | -1.031 | 13.40 | 1.47 | 0.00 |
| O9 | 1 | 0.274 0.665 0.436 | 6 | 7.276 | -1.276 | 14.90 | 1.53 | 0.00 |
| O10 | 1 | 0.607 0.888 0.076 | 6 | 7.135 | -1.135 | 16.66 | 1.58 | 0.00 |
| O11 | 1 | 0.105 0.745 0.096 | 6 | 7.120 | -1.120 | 14.84 | 1.52 | 0.00 |
| O12 | 1 | 0.688 0.291 0.781 | 6 | 6.662 | -0.662 | 13.01 | 1.46 | 0.00 |
| O13 | 1 | 0.386 0.112 0.776 | 6 | 6.518 | -0.518 | 14.54 | 1.51 | 0.00 |

For an error bar the charges were found again in r²SCAN+U with lighter settings: 500 eV, a 2×2×2 mesh, a grid of 60×90×96 points and no rVV10.

```
* Integrated atomic properties
# Integrable properties 1 to 4
# Id   cp   ncp   Name  Z   mult     Volume            Pop             Lap          electrons
  1    1    1      N    7   --   3.68304086E+01  5.96190630E+00 -1.58252627E-02  4.01410363E+00
  2    2    2      O    8   --   1.00414063E+02  9.00936520E+00 -1.28062125E-02  6.97098360E+00
  3    3    3      O    8   --   1.10171328E+02  9.37533838E+00  1.07909647E+00  7.10974015E+00
  4    4    4      O    8   --   1.01526948E+02  8.60010137E+00  3.21270613E-01  6.55087136E+00
  5    5    5      O    8   --   1.23623775E+02  8.74280408E+00  1.14295020E+00  6.67346127E+00
  6    6    6      O    8   --   1.09802575E+02  9.59071750E+00  1.46379052E-01  7.47909030E+00
  7    7    7      O    8   --   1.00126146E+02  9.32652387E+00 -2.26711964E-01  7.38321271E+00
  8    8    8      O    8   --   1.00347670E+02  9.52299253E+00  9.09655560E-02  7.49078322E+00
  9    9    9      O    8   --   9.07955261E+01  8.97674927E+00 -9.91663191E-01  7.03402947E+00
  10   10   10     O    8   --   9.99681151E+01  9.27291314E+00  1.20936696E-01  7.27001685E+00
  11   11   11     O    8   --   1.11902462E+02  9.09475426E+00  5.07003589E-01  7.12980156E+00
  12   12   12     O    8   --   9.94686775E+01  9.13399033E+00  5.21254855E-01  7.11468075E+00
  13   13   13     O    8   --   8.80246846E+01  8.69772749E+00 -8.89214862E-01  6.66426575E+00
  14   14   14     O    8   --   9.82423332E+01  8.51360335E+00 -7.82473285E-01  6.52674215E+00
  15   15   15     P    15  --   2.06571578E+01  1.10563650E+01  3.63119242E-01  1.27461531E+00
  16   16   16     V    23  --   4.82981786E+01  2.72215956E+01  1.48533940E+00  1.07497838E+01
  17   17   17     Se   34  --   1.14401362E+02  3.10442545E+01  3.33176917E-01  3.95031141E+00
  18   18   18     Se   34  --   1.01920643E+02  3.05829502E+01 -1.44997535E+00  3.91319020E+00
  19   19   19     Yb   70  --   8.33204108E+01  6.50223672E+01 -1.74282246E+00  2.17003093E+01
------------------------------------------------------------------------------------------------
  Sum                            1.73984247E+03  2.88747020E+02 -3.98436839E-12  1.36999993E+02
```

critic2 took 2.4 s, reading the grids included, with 16 threads (AMD EPYC).

Then they were found with those settings in the hybrid HSE06, with no U.

```
       N       E                     dE             d eps       ncg     rms          rms(c)
DAV:   1    -0.165139222412E+03   -0.16514E+03   -0.22242E+00  4522   0.249E+01    0.118E+01
DAV:   2    -0.165137751446E+03    0.14710E-02   -0.50408E-01  4720   0.926E+00    0.138E+01
DAV:   3    -0.165152945714E+03   -0.15194E-01   -0.13364E-01  4982   0.429E+00    0.115E+01
DAV:   4    -0.165147571120E+03    0.53746E-02   -0.28819E-02  4486   0.247E+00    0.874E+00
DAV:   5    -0.165149401198E+03   -0.18301E-02   -0.17517E-02  4014   0.128E+00    0.677E+00
DAV:   6    -0.165148681089E+03    0.72011E-03   -0.70186E-03  2858   0.110E+00    0.536E+00
DAV:   7    -0.165148655638E+03    0.25451E-04   -0.27007E-03  2462   0.730E-01    0.411E+00
DAV:   8    -0.165148516259E+03    0.13938E-03   -0.11713E-03  1786   0.624E-01    0.318E+00
DAV:   9    -0.165148526901E+03   -0.10642E-04   -0.96454E-04  1680   0.498E-01    0.246E+00
DAV:  10    -0.165148537442E+03   -0.10541E-04   -0.49708E-04  1448   0.440E-01    0.187E+00
DAV:  11    -0.165148581484E+03   -0.44042E-04   -0.52628E-04  1502   0.407E-01    0.145E+00
DAV:  12    -0.165148625007E+03   -0.43523E-04   -0.36776E-04  1446   0.369E-01    0.111E+00
DAV:  13    -0.165148680053E+03   -0.55046E-04   -0.39864E-04  1432   0.364E-01    0.879E-01
DAV:  14    -0.165148736035E+03   -0.55982E-04   -0.36438E-04  1416   0.329E-01
   1 F= -.16514874E+03 E0= -.16514874E+03  d E =-.408503E-33  mag=     1.0000
```

```
* Integrated atomic properties
# Integrable properties 1 to 4
# Id   cp   ncp   Name  Z   mult     Volume            Pop             Lap          electrons
  1    1    1      N    7   --   3.64733947E+01  5.95168718E+00  1.28978506E-02  4.00374263E+00
  2    2    2      O    8   --   1.00907544E+02  9.03919748E+00 -7.04200428E-02  6.99859762E+00
  3    3    3      O    8   --   1.10504620E+02  9.39267078E+00  1.07366998E+00  7.12818111E+00
  4    4    4      O    8   --   1.01813181E+02  8.60528708E+00  3.23437388E-01  6.55578248E+00
  5    5    5      O    8   --   1.23664273E+02  8.74313931E+00  1.10820742E+00  6.67543091E+00
  6    6    6      O    8   --   1.09826318E+02  9.59597987E+00  1.70942590E-01  7.48390486E+00
  7    7    7      O    8   --   1.00085938E+02  9.33868442E+00 -2.46014574E-01  7.39244952E+00
  8    8    8      O    8   --   1.00368221E+02  9.52775876E+00  5.10051624E-02  7.49527090E+00
  9    9    9      O    8   --   9.10341383E+01  9.00424927E+00 -9.41605586E-01  7.05906440E+00
  10   10   10     O    8   --   1.00110685E+02  9.28140491E+00  1.11494639E-01  7.27929999E+00
  11   11   11     O    8   --   1.12430472E+02  9.11353129E+00  6.05877934E-01  7.15139141E+00
  12   12   12     O    8   --   9.99207376E+01  9.15219127E+00  4.34198727E-01  7.13758856E+00
  13   13   13     O    8   --   8.82649984E+01  8.71237850E+00 -5.64799727E-01  6.67800459E+00
  14   14   14     O    8   --   9.84296165E+01  8.51829010E+00 -7.70122765E-01  6.53183875E+00
  15   15   15     P    15  --   2.06877172E+01  1.10677795E+01  3.29850510E-01  1.28591487E+00
  16   16   16     V    23  --   4.79957111E+01  2.71600657E+01  1.41334582E+00  1.06865341E+01
  17   17   17     Se   34  --   1.13328438E+02  3.10044177E+01  6.31771294E-02  3.91114357E+00
  18   18   18     Se   34  --   1.01002994E+02  3.05418500E+01 -1.48821709E+00  3.87120356E+00
  19   19   19     Yb   70  --   8.29934681E+01  6.49970391E+01 -1.61692537E+00  2.16746489E+01
------------------------------------------------------------------------------------------------
  Sum                            1.73984247E+03  2.88747602E+02  6.46327436E-12  1.36999993E+02
```

The error bar is the root of the sum of the squares of the two changes in each element's mean. It covers the settings and the choice between these two functionals, and not the choice of how to divide space.

| Element | First run (e) | Lighter settings (e) | HSE06 (e) | ± |
| --- | --- | --- | --- | --- |
| Yb | +2.300 | +2.300 | +2.325 | 0.026 |
| V | +2.262 | +2.250 | +2.313 | 0.064 |
| P | +3.745 | +3.725 | +3.714 | 0.023 |
| Se | +2.073 | +2.068 | +2.109 | 0.041 |
| N | +0.971 | +0.986 | +0.996 | 0.018 |
| O | -1.033 | -1.031 | -1.044 | 0.013 |

Hirshfeld's rule divides space otherwise. It shares the density at each point among the atoms in proportion to their free, neutral densities, and usually gives smaller charges. Here it was applied to the smooth valence density of the first run.

```
* Integrated atomic properties
# Integrable properties 1 to 4
# Id   cp   ncp   Name  Z   mult     Volume            Pop             Lap          electrons
  1    1    1      N    7   --   5.80975942E+01  6.74744609E+00  1.97636250E+00  4.72048765E+00
  2    2    2      O    8   --   6.71975902E+01  8.25328808E+00 -1.93349334E+00  6.23894572E+00
  3    3    3      O    8   --   7.23578415E+01  8.32376734E+00 -1.90768806E+00  6.28564697E+00
  4    4    4      O    8   --   8.03869849E+01  8.10460725E+00 -1.29317357E+00  6.14085490E+00
  5    5    5      O    8   --   8.81367048E+01  8.26286624E+00 -1.13365013E+00  6.22968880E+00
  6    6    6      O    8   --   6.65601946E+01  8.41597683E+00 -2.36820710E+00  6.32622430E+00
  7    7    7      O    8   --   6.14866645E+01  8.32027233E+00 -2.45994387E+00  6.25761146E+00
  8    8    8      O    8   --   6.16280221E+01  8.39084878E+00 -2.41727072E+00  6.32875573E+00
  9    9    9      O    8   --   6.37154640E+01  8.33500007E+00 -1.97627755E+00  6.23899332E+00
  10   10   10     O    8   --   6.61387210E+01  8.16765698E+00 -2.45030177E+00  6.17149253E+00
  11   11   11     O    8   --   7.25890614E+01  8.33531442E+00 -1.94391576E+00  6.30843494E+00
  12   12   12     O    8   --   6.66620941E+01  8.27616428E+00 -1.96274139E+00  6.29574520E+00
  13   13   13     O    8   --   6.54336962E+01  8.17576271E+00 -1.67542978E+00  6.15006787E+00
  14   14   14     O    8   --   7.57655659E+01  8.18204088E+00 -1.34291240E+00  6.10936291E+00
  15   15   15     P    15  --   1.10615461E+02  1.45040066E+01  6.13837230E+00  4.57539356E+00
  16   16   16     V    23  --   1.51912492E+02  2.16214472E+01  4.96707385E+00  1.24698549E+01
  17   17   17     Se   34  --   1.65695750E+02  3.22760104E+01  3.28212898E+00  5.46406038E+00
  18   18   18     Se   34  --   1.52252824E+02  3.21269908E+01  3.39667006E+00  5.42470522E+00
  19   19   19     Yb   70  --   1.93209741E+02  6.89025430E+01  5.10439775E+00  2.32636735E+01
------------------------------------------------------------------------------------------------
  Sum                            1.73984247E+03  2.83722010E+02  2.36095588E-11  1.37000000E+02
```

critic2 took 5.7 s, reading the grids included, with 16 threads (AMD EPYC).

| Element | Valence | Mean N | Hirshfeld charge (e) | Bader charge (e) |
| --- | --- | --- | --- | --- |
| Yb | 24 | 23.264 | +0.736 | +2.300 |
| V | 13 | 12.470 | +0.530 | +2.262 |
| P | 5 | 4.575 | +0.425 | +3.745 |
| Se | 6 | 5.444 | +0.556 | +2.073 |
| N | 5 | 4.721 | +0.279 | +0.971 |
| O | 6 | 6.237 | -0.237 | -1.033 |

The nominal charges are oxidation states that were assumed with the composition, and not calculated, so they need not be this structure's. Against them the mean Bader charges are Yb +2.30 for +3 (77%), V +2.26 for +5 (45%), P +3.74 for +5 (75%), Se +2.07 for +4 (52%), N +0.97 for +5 (19%) and O -1.03 for -2 (52%).

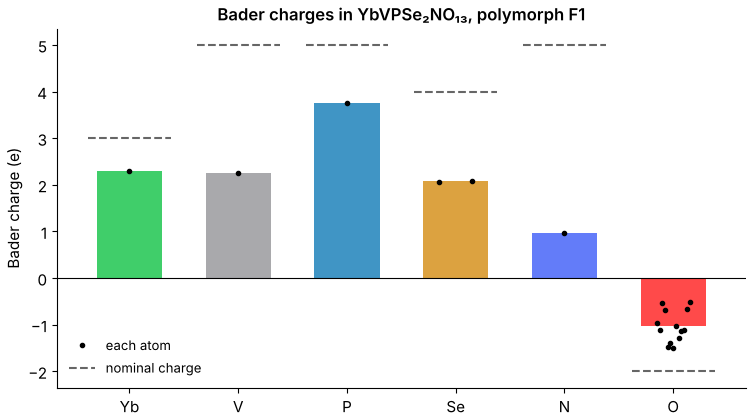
The Bader charge of each atom (dots) and each element's mean (bars), with the assumed nominal charges (dashed).

Neighbours are pairs with no third atom in the sphere that they span, and within 1.2 times either atom's nearest distance, with each distance scaled by the two covalent radii. A contact with under a fifth of the density of the densest one between the same elements is left out, as is one whose line dips twice. Along each pair's straight line the density of all electrons was interpolated, and its least value found. That lies close to the bond critical point of an unbent bond. It is low where closed shells touch, and higher where electrons are shared. Its place divides the distance into two radii.

| Pair | Distance (Å) | In the cell | Least density (e/Å³) | First radius (Å) | Second radius (Å) |
| --- | --- | --- | --- | --- | --- |
| N–O13 | 1.223 | 1 | 3.529 | 0.57 | 0.65 |
| N–O3 | 1.233 | 1 | 3.445 | 0.58 | 0.65 |
| N–O12 | 1.307 | 1 | 2.888 | 0.61 | 0.69 |
| P–O5 | 1.500 | 1 | 1.636 | 0.61 | 0.89 |
| P–O7 | 1.510 | 1 | 1.603 | 0.62 | 0.89 |
| P–O6 | 1.539 | 1 | 1.467 | 0.62 | 0.92 |
| P–O9 | 1.610 | 1 | 1.281 | 0.64 | 0.97 |
| Se2–O2 | 1.647 | 1 | 1.602 | 0.79 | 0.86 |
| Se1–O11 | 1.661 | 1 | 1.553 | 0.80 | 0.86 |
| Se1–O10 | 1.671 | 1 | 1.525 | 0.80 | 0.87 |
| Se2–O8 | 1.720 | 1 | 1.379 | 0.83 | 0.89 |
| Se2–O9 | 1.813 | 1 | 1.131 | 0.87 | 0.94 |
| Se1–O1 | 1.832 | 1 | 1.081 | 0.88 | 0.95 |
| V–O4 | 1.572 | 1 | 2.030 | 0.82 | 0.75 |
| V–O1 | 1.779 | 1 | 1.122 | 0.91 | 0.87 |
| V–O6 | 1.866 | 1 | 0.838 | 0.93 | 0.93 |
| V–O8 | 1.887 | 1 | 0.842 | 0.94 | 0.94 |
| Yb–O5 | 2.181 | 1 | 0.506 | 1.16 | 1.03 |
| Yb–O7 | 2.188 | 1 | 0.491 | 1.14 | 1.05 |
| Yb–O11 | 2.209 | 1 | 0.462 | 1.17 | 1.04 |
| Yb–O2 | 2.213 | 1 | 0.461 | 1.17 | 1.04 |
| Yb–O10 | 2.242 | 1 | 0.433 | 1.17 | 1.08 |
| Yb–O3 | 2.487 | 1 | 0.252 | 1.27 | 1.22 |
| Yb–O12 | 2.506 | 1 | 0.233 | 1.28 | 1.23 |

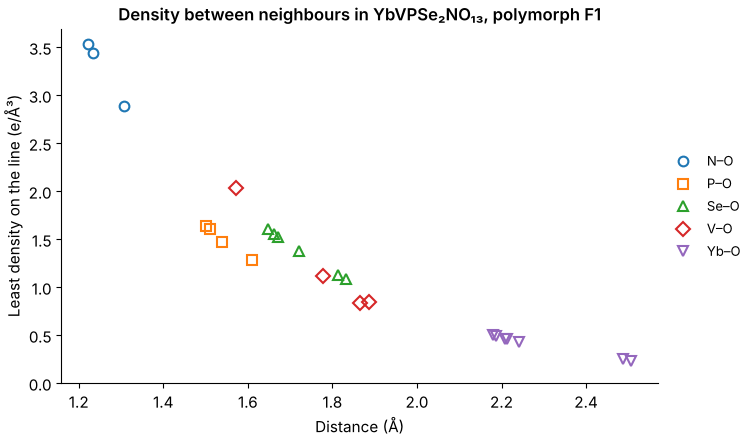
The least electron density on the straight line between each pair of neighbours, against their distance.

This is the density in e/Å³ along the densest contact of each pair of elements, against the share of the way from the first atom to the second.

| Share | N–O, 1.22 Å | P–O, 1.50 Å | Se–O, 1.65 Å | V–O, 1.57 Å | Yb–O, 2.18 Å |
| --- | --- | --- | --- | --- | --- |
| 0.15 | 15.6 | 45.8 | 81.6 | 28.1 | 67.1 |
| 0.20 | 6.47 | 18.5 | 37 | 13.8 | 19.5 |
| 0.25 | 4.55 | 7.18 | 14.6 | 10.6 | 8.3 |
| 0.30 | 4.05 | 3.15 | 5.92 | 7.5 | 4.31 |
| 0.35 | 3.79 | 1.9 | 2.91 | 4.95 | 2.3 |
| 0.40 | 3.62 | 1.64 | 1.92 | 3.3 | 1.23 |
| 0.45 | 3.54 | 1.72 | 1.63 | 2.41 | 0.716 |
| 0.50 | 3.54 | 1.94 | 1.62 | 2.06 | 0.528 |
| 0.55 | 3.67 | 2.28 | 1.78 | 2.09 | 0.523 |
| 0.60 | 3.91 | 2.73 | 2.08 | 2.41 | 0.67 |
| 0.65 | 4.27 | 3.34 | 2.55 | 3 | 0.998 |
| 0.70 | 4.75 | 4.13 | 3.23 | 3.89 | 1.58 |
| 0.75 | 5.37 | 5.09 | 4.15 | 5.06 | 2.55 |
| 0.80 | 6.87 | 6.24 | 5.26 | 6.45 | 4.06 |
| 0.85 | 14.5 | 9.12 | 7.21 | 8.97 | 6.06 |

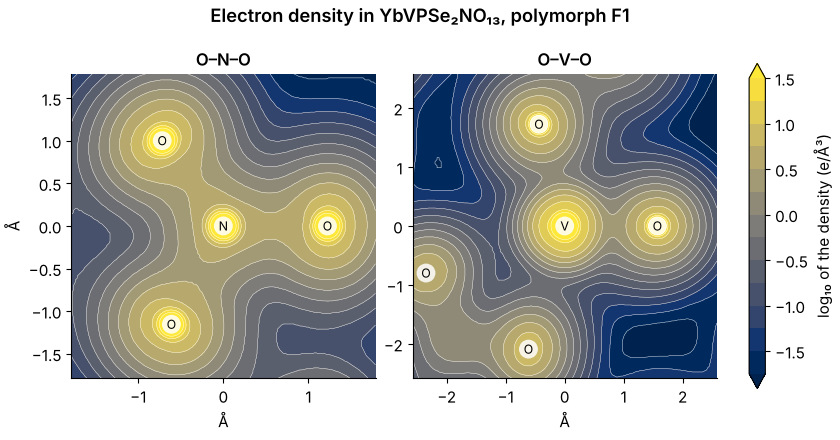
The density of all electrons in planes through O–N–O and O–V–O, with contours a quarter of a decade apart. Atoms within 0.35 Å of a plane are labelled.

The electron localisation function, ELF, is near 1 where electrons pair, 0.5 in a uniform gas, and near 0 between closed shells. It was found from the smooth valence orbitals, as the mean of the two spins', on a grid of 30×42×48 points, so it is only qualitative near a nucleus, and means nothing inside the cores. These are its values along the same lines.

| Share | N–O | P–O | Se–O | V–O | Yb–O |
| --- | --- | --- | --- | --- | --- |
| 0.25 | 0.59 | 0.30 | 0.61 | 0.70 | 0.84 |
| 0.30 | 0.72 | 0.51 | 0.66 | 0.70 | 0.78 |
| 0.35 | 0.81 | 0.68 | 0.70 | 0.61 | 0.66 |
| 0.40 | 0.85 | 0.77 | 0.74 | 0.48 | 0.44 |
| 0.45 | 0.86 | 0.82 | 0.76 | 0.37 | 0.22 |
| 0.50 | 0.84 | 0.84 | 0.77 | 0.37 | 0.12 |
| 0.55 | 0.81 | 0.85 | 0.78 | 0.48 | 0.19 |
| 0.60 | 0.74 | 0.84 | 0.79 | 0.64 | 0.47 |
| 0.65 | 0.65 | 0.81 | 0.77 | 0.75 | 0.74 |
| 0.70 | 0.54 | 0.76 | 0.73 | 0.77 | 0.84 |
| 0.75 | 0.42 | 0.66 | 0.65 | 0.72 | 0.85 |

| Pair | Mean ELF where the density is least |
| --- | --- |
| N–O | 0.86 |
| P–O | 0.80 |
| Se–O | 0.74 |
| V–O | 0.29 |
| Yb–O | 0.11 |

Its maxima above 0.6 that lie over 0.45 Å from every nucleus mark bonding pairs, lone pairs, or the closed outer shell of an anion or a cation. One this close to a heavy atom can lie inside its core. In a void with almost no density the function is unreliable. Those over 0.5 Å beyond the nearest atom's covalent radius aren't listed. This is the highest beside each site.

| Nearest site | ELF | Fractional position | Distance (Å) | Next nearest | Its distance (Å) |
| --- | --- | --- | --- | --- | --- |
| Se1 | 0.98 | 0.933 0.071 0.083 | 0.94 | O10 | 2.29 |
| Se2 | 0.98 | 0.733 0.595 0.396 | 0.82 | O2 | 2.21 |
| O3 | 0.93 | 0.167 0.333 0.000 | 0.59 | N | 1.55 |
| O13 | 0.92 | 0.267 0.095 0.812 | 0.62 | N | 1.58 |
| O12 | 0.91 | 0.700 0.357 0.833 | 0.64 | N | 1.62 |
| O9 | 0.90 | 0.200 0.643 0.396 | 0.59 | P | 1.97 |
| O4 | 0.89 | 0.167 0.238 0.354 | 0.58 | V | 2.15 |
| O8 | 0.89 | 0.433 0.357 0.562 | 0.64 | Se2 | 2.04 |
| O1 | 0.89 | 0.667 0.905 0.396 | 0.60 | Se1 | 2.12 |
| O10 | 0.89 | 0.500 0.952 0.104 | 0.62 | Se1 | 1.97 |
| O2 | 0.88 | 0.567 0.405 0.167 | 0.59 | Se2 | 1.95 |
| O11 | 0.88 | 0.033 0.690 0.125 | 0.58 | Se1 | 1.87 |
| O7 | 0.88 | 0.467 0.786 0.688 | 0.62 | P | 1.86 |
| O6 | 0.87 | 0.900 0.952 0.729 | 0.58 | P | 1.78 |
| O5 | 0.87 | 0.000 0.524 0.771 | 0.61 | P | 1.88 |
| Yb | 0.86 | 0.533 0.667 0.896 | 0.50 | O7 | 1.74 |
| N | 0.85 | 0.367 0.286 0.917 | 0.58 | O3 | 0.67 |
| V | 0.83 | 0.733 0.095 0.562 | 0.53 | O1 | 1.73 |

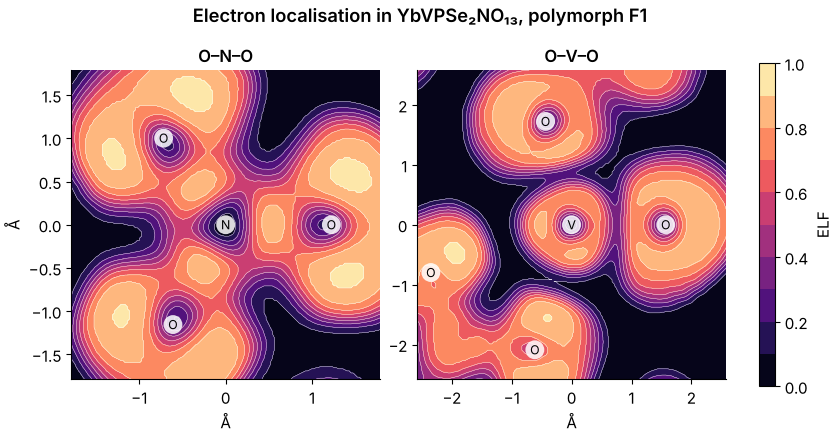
The electron localisation function of the valence electrons in planes through O–N–O and O–V–O. Atoms within 0.35 Å of a plane are labelled, and values inside their cores mean nothing. Any specks or ragged edges where the density is low are numerical noise.

VASP averages an electron's electrostatic energy in the smooth density over a small sphere round each nucleus. Between atoms of one element, a lower energy tends to bind the core electrons more tightly. It isn't a core level, which also feels exchange and correlation, and the true shape of the atom's own shells inside its sphere. So calculated core levels can split by more or less. These are VASP's values in eV, with the atoms in order of atomic number.

```
 average (electrostatic) potential at core
       1-130.4093       2-122.1134       3-121.5346       4-122.7443       5-122.2942
       6-120.8409       7-121.7067       8-120.9618       9-121.8995      10-122.3997
      11-121.2567      12-121.1665      13-122.9061      14-122.7645      15-136.7377
      16-105.8807      17 -62.4759      18 -62.9037      19 -78.3209
```

| Site | Energy at the core (eV) | Below the element's mean (eV) | Madelung potential of the Bader charges (V) | Of the nominal charges (V) |
| --- | --- | --- | --- | --- |
| Yb | -78.321 | 0.00 | -22.57 | -32.75 |
| V | -105.881 | 0.00 | -23.99 | -51.01 |
| P | -136.738 | 0.00 | -42.45 | -58.04 |
| Se1 | -62.476 | -0.21 | -22.05 | -42.25 |
| Se2 | -62.904 | +0.21 | -21.90 | -42.08 |
| N | -130.409 | 0.00 | -15.78 | -63.62 |
| O1 | -122.113 | +0.22 | +13.60 | +28.58 |
| O2 | -121.535 | -0.36 | +13.48 | +22.43 |
| O3 | -122.744 | +0.85 | +6.85 | +34.32 |
| O4 | -122.294 | +0.40 | +9.66 | +25.57 |
| O5 | -120.841 | -1.05 | +22.74 | +29.15 |
| O6 | -121.707 | -0.18 | +22.68 | +34.42 |
| O7 | -120.962 | -0.93 | +23.54 | +30.62 |
| O8 | -121.900 | +0.01 | +14.12 | +29.10 |
| O9 | -122.400 | +0.51 | +20.14 | +29.63 |
| O10 | -121.257 | -0.63 | +13.60 | +23.66 |
| O11 | -121.166 | -0.72 | +13.59 | +22.36 |
| O12 | -122.906 | +1.01 | +9.25 | +37.52 |
| O13 | -122.764 | +0.87 | +6.68 | +37.68 |

The Madelung potentials are Ewald sums over point charges at the other nuclei. A higher one binds electrons more tightly, but it leaves out the atom's own charge and the shapes of its neighbours, so it need not follow small shifts. Their energy, E = ½ Σ qV, is -15.56 eV per atom with the Bader charges and -54.45 with the nominal ones.

## Thermal expansion and heat capacity of polymorph F1

The phonons here are calculated in the learned interatomic potential that was used for the structure search.

A harmonic crystal doesn't expand. A real one does because its frequencies change with strain, so that straining it can lower the phonons' free energy at the cost of some elastic energy. Two routes are taken. The first expands to first order about the static structure, which gives every direction. The second finds the least of the free energy over several volumes, which also gives the bulk modulus against temperature, but it keeps the static shape of the cell at each volume. Neither includes the change of frequency that the phonons' own amplitudes bring.

Polymorph F1's values are those of ordering F1-1 (P1, 19 atoms) alone. It stands for 100% of the weight at 300 K, which is its own and that of any other orderings that weren't calculated and are assigned to it. It is periodic, so disorder among the sites isn't included.

### Polymorph F1

The ordering (P1, 19 atoms) was taken from DFT and relaxed again in the learned potential, since phonons need a structure at rest in the forces that are used. Its volume went from 13.569 to 13.771 Å³ per atom, a change of 1.5%, and the furthest that an atom moved within the cell was 0.064 Å. The conventional cell is then a = 5.119, b = 7.033 and c = 7.756 Å, with α = 90.3°, β = 106.8° and γ = 101.2°.

The force constants come from moving each of the 19 atoms of the primitive cell by ±0.02 Å along three axes, in a supercell of 3021 atoms whose shortest repeat is 36.4 Å. On a mesh of 12×8×8 wave vectors, which avoids Γ, the frequencies reach 47.57 THz and average 13.95 THz. As interpolated, the lowest is imaginary, at 0.24i THz, and the 0.01% of the modes that are imaginary or under 0.1 THz are left out of every sum.

The softest interpolated modes were calculated again in supercells that hold their wave vectors, which are given in the conventional cell's reciprocal axes.

| q | Atoms in the supercell | Lowest mode as interpolated (THz) | Calculated directly (THz) |
| --- | --- | --- | --- |
| (−1/13, 1/13, 1/13) | 247 | 0.25i | 0.38 |
| (1/8, −1/8, 0) | 152 | 0.14i | 0.36 |

The mesh's modes are spread as follows, per atom of the crystal. Each mode is divided among the elements by their shares of its kinetic energy.

| Frequency (THz) | All | N | O | P | V | Se | Yb |
| --- | --- | --- | --- | --- | --- | --- | --- |
| 0.00 to 1.59 | 0.1206 | 0.0021 | 0.0417 | 0.0038 | 0.0059 | 0.0346 | 0.0325 |
| 1.59 to 3.17 | 0.3050 | 0.0066 | 0.1517 | 0.0081 | 0.0272 | 0.0730 | 0.0383 |
| 3.17 to 4.76 | 0.3321 | 0.0114 | 0.1995 | 0.0097 | 0.0125 | 0.0595 | 0.0394 |
| 4.76 to 6.34 | 0.2933 | 0.0094 | 0.2093 | 0.0061 | 0.0088 | 0.0326 | 0.0272 |
| 6.34 to 7.93 | 0.1667 | 0.0046 | 0.1256 | 0.0027 | 0.0101 | 0.0152 | 0.0084 |
| 7.93 to 9.52 | 0.2157 | 0.0018 | 0.1700 | 0.0108 | 0.0055 | 0.0207 | 0.0069 |
| 9.52 to 11.10 | 0.1820 | 0.0007 | 0.1413 | 0.0061 | 0.0210 | 0.0110 | 0.0021 |
| 11.10 to 12.69 | 0.1169 | 0.0002 | 0.0874 | 0.0020 | 0.0203 | 0.0061 | 0.0008 |
| 12.69 to 14.27 | 0.1453 | 0.0001 | 0.1134 | 0.0071 | 0.0099 | 0.0137 | 0.0012 |
| 14.27 to 15.86 | 0.0689 | 0.0000 | 0.0548 | 0.0039 | 0.0013 | 0.0087 | 0.0001 |
| 15.86 to 17.45 | 0.1058 | 0.0000 | 0.0769 | 0.0163 | 0.0064 | 0.0057 | 0.0005 |
| 17.45 to 19.03 | 0.0289 | 0.0000 | 0.0176 | 0.0084 | 0.0025 | 0.0004 | 0.0000 |
| 19.03 to 20.62 | 0.0795 | 0.0001 | 0.0586 | 0.0090 | 0.0072 | 0.0045 | 0.0001 |
| 20.62 to 22.20 | 0.1021 | 0.0027 | 0.0898 | 0.0029 | 0.0036 | 0.0032 | 0.0001 |
| 22.20 to 23.79 | 0.1014 | 0.0039 | 0.0894 | 0.0030 | 0.0008 | 0.0043 | 0.0000 |
| 23.79 to 25.37 | 0.1091 | 0.0395 | 0.0571 | 0.0059 | 0.0002 | 0.0064 | 0.0000 |
| 25.37 to 26.96 | 0.0522 | 0.0001 | 0.0411 | 0.0044 | 0.0006 | 0.0059 | 0.0000 |
| 26.96 to 28.55 | 0.1055 | 0.0000 | 0.0920 | 0.0030 | 0.0007 | 0.0097 | 0.0001 |
| 28.55 to 30.13 | 0.0001 | 0.0000 | 0.0001 | 0.0000 | 0.0000 | 0.0000 | 0.0000 |
| 30.13 to 31.72 | 0.1138 | 0.0047 | 0.0944 | 0.0019 | 0.0127 | 0.0001 | 0.0000 |
| 31.72 to 33.30 | 0.0441 | 0.0001 | 0.0391 | 0.0043 | 0.0004 | 0.0002 | 0.0000 |
| 33.30 to 34.89 | 0.0526 | 0.0001 | 0.0348 | 0.0175 | 0.0002 | 0.0001 | 0.0000 |
| 34.89 to 36.48 | 0.0503 | 0.0002 | 0.0301 | 0.0198 | 0.0000 | 0.0001 | 0.0000 |
| 36.48 to 38.06 | 0.0023 | 0.0000 | 0.0014 | 0.0009 | 0.0000 | 0.0000 | 0.0000 |
| 39.65 to 41.23 | 0.0526 | 0.0326 | 0.0197 | 0.0002 | 0.0001 | 0.0000 | 0.0000 |
| 45.99 to 47.58 | 0.0526 | 0.0369 | 0.0156 | 0.0000 | 0.0001 | 0.0000 | 0.0000 |

#### Heat capacity and entropy

With x = hν/kT, a mode adds k·x²eˣ/(eˣ − 1)² to the heat capacity, k[x/(eˣ − 1) − ln(1 − e⁻ˣ)] to the entropy, and hν/2 + kT ln(1 − e⁻ˣ) to the free energy. These are averaged over the mesh, and given per atom. The mean square frequency is 321.68 THz², which corresponds to a Debye temperature of (h/k)·√(5⟨ν²⟩/3) = 1111 K.

| T (K) | Free energy (meV) | Energy (meV) | Entropy (k) | Cv (k) | Cv (J/(g K)) |
| --- | --- | --- | --- | --- | --- |
| 0 | 86.52 | 86.52 | 0.0000 | 0.0000 | 0.0000 |
| 30 | 86.44 | 86.72 | 0.1112 | 0.2262 | 0.0563 |
| 40 | 86.31 | 86.97 | 0.1935 | 0.3530 | 0.0878 |
| 50 | 86.10 | 87.33 | 0.2859 | 0.4784 | 0.1190 |
| 75 | 85.22 | 88.68 | 0.5350 | 0.7612 | 0.1894 |
| 100 | 83.79 | 90.58 | 0.7872 | 0.9963 | 0.2479 |
| 125 | 81.83 | 92.94 | 1.0312 | 1.1925 | 0.2967 |
| 150 | 79.36 | 95.69 | 1.2638 | 1.3597 | 0.3383 |
| 200 | 72.97 | 102.17 | 1.6941 | 1.6339 | 0.4065 |
| 250 | 64.82 | 109.70 | 2.0831 | 1.8533 | 0.4611 |
| 300 | 55.07 | 118.08 | 2.4374 | 2.0324 | 0.5057 |
| 350 | 43.86 | 127.16 | 2.7621 | 2.1794 | 0.5423 |
| 400 | 31.30 | 136.82 | 3.0612 | 2.2998 | 0.5722 |
| 450 | 17.51 | 146.95 | 3.3380 | 2.3987 | 0.5968 |
| 500 | 2.57 | 157.47 | 3.5951 | 2.4802 | 0.6171 |
| 600 | −30.46 | 179.40 | 4.0589 | 2.6037 | 0.6478 |
| 700 | −67.23 | 202.24 | 4.4671 | 2.6902 | 0.6694 |
| 800 | −107.32 | 225.70 | 4.8306 | 2.7524 | 0.6848 |
| 900 | −150.38 | 249.63 | 5.1576 | 2.7982 | 0.6962 |
| 1000 | −196.12 | 273.89 | 5.4543 | 2.8327 | 0.7048 |

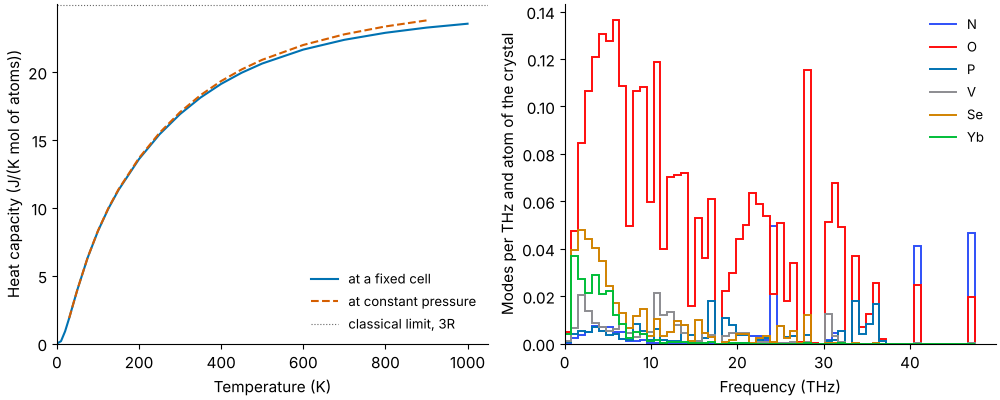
The lattice's heat capacity in F1 (left), and the density of the phonons from which it comes, divided among the elements by their shares of each mode's kinetic energy (right). The curve at constant pressure ends before the strain from warming passes 1.7% in the mean or 3% in one direction.

#### Stiffness

The cell was strained by ±0.6% in each of the six Voigt directions, with shears as engineering strains, and its atoms were relaxed each time. x, y and z are the Cartesian axes in which the conventional cell's unit vectors are a = (1.000, 0.003, −0.005), b = (−0.192, −0.981, 0.004), c = (−0.294, 0.058, −0.954). Stresses are in GPa, and positive in tension.

| Strain | xx | yy | zz | yz | xz | xy | Energy (meV/atom) | Largest shift (Å) |
| --- | --- | --- | --- | --- | --- | --- | --- | --- |
| +xx | 0.215 | 0.122 | 0.113 | −0.031 | 0.031 | −0.019 | 0.056 | 0.022 |
| −xx | −0.220 | −0.123 | −0.118 | 0.030 | −0.030 | 0.017 | 0.057 | 0.021 |
| +yy | 0.119 | 0.371 | 0.108 | 0.044 | −0.003 | −0.079 | 0.096 | 0.018 |
| −yy | −0.125 | −0.387 | −0.112 | −0.048 | 0.002 | 0.078 | 0.099 | 0.019 |
| +zz | 0.112 | 0.106 | 0.433 | 0.025 | 0.086 | −0.042 | 0.112 | 0.023 |
| −zz | −0.118 | −0.114 | −0.439 | −0.026 | −0.088 | 0.044 | 0.113 | 0.023 |
| +yz | −0.031 | 0.046 | 0.023 | 0.155 | −0.051 | 0.040 | 0.040 | 0.017 |
| −yz | 0.029 | −0.047 | −0.028 | −0.156 | 0.051 | −0.040 | 0.040 | 0.018 |
| +xz | 0.030 | −0.003 | 0.086 | −0.050 | 0.115 | −0.020 | 0.029 | 0.014 |
| −xz | −0.030 | 0.003 | −0.088 | 0.051 | −0.113 | 0.019 | 0.029 | 0.014 |
| +xy | −0.019 | −0.080 | −0.043 | 0.039 | −0.019 | 0.126 | 0.033 | 0.013 |
| −xy | 0.017 | 0.077 | 0.042 | −0.040 | 0.020 | −0.129 | 0.033 | 0.013 |

Each column of the stiffness is the difference between two such stresses over 0.012. So C₁₁ = (0.215 − (−0.220))/0.012 = 36.3 GPa. Making the matrix symmetric and giving it the relaxed structure's symmetry changes no entry by more than 0.1 GPa.

| C (GPa) | xx | yy | zz | yz | xz | xy |
| --- | --- | --- | --- | --- | --- | --- |
| xx | 36.3 | 20.4 | 19.2 | −5.0 | 5.0 | −3.0 |
| yy | 20.4 | 63.2 | 18.4 | 7.7 | −0.4 | −13.1 |
| zz | 19.2 | 18.4 | 72.7 | 4.3 | 14.5 | −7.1 |
| yz | −5.0 | 7.7 | 4.3 | 25.9 | −8.4 | 6.6 |
| xz | 5.0 | −0.4 | 14.5 | −8.4 | 19.0 | −3.3 |
| xy | −3.0 | −13.1 | −7.1 | 6.6 | −3.3 | 21.2 |

Its least eigenvalue is 7.8 GPa, so it resists every strain. Its inverse is the compliance S, and one over the sum of S's upper left nine entries is the static bulk modulus under even pressure, 25.3 GPa.

#### Grüneisen parameters

The force constants were calculated again in each of the twelve strained cells. A mode with eigenvector e and angular frequency ω then has γᵢ = −⟨e|∂D/∂εᵢ|e⟩/(2ω²) = −∂ln ω/∂εᵢ, where D is the dynamical matrix, and its volume parameter is the mean of γ along x, y and z. The optical modes at Γ are these. Modes within 0.005 THz share their mean. No separate long-range electric term is added to the phonons, so the splitting of longitudinal from transverse optical modes is missing at Γ and rough near it.

| Mode | THz | Mostly | γ xx | γ yy | γ zz | γ volume |
| --- | --- | --- | --- | --- | --- | --- |
| 4 | 1.81 | O 60% | 1.57 | 1.74 | 1.03 | 1.45 |
| 5 | 2.03 | O 42% | 1.29 | 0.44 | 0.94 | 0.89 |
| 6 | 2.34 | O 63% | 0.79 | 0.71 | 0.27 | 0.59 |
| 7 | 2.51 | O 54% | 1.98 | 0.57 | 1.19 | 1.25 |
| 8 | 2.91 | O 47% | 1.46 | 1.14 | 1.40 | 1.33 |
| 9 | 3.24 | O 59% | 1.63 | 0.88 | 0.21 | 0.91 |
| 10 | 3.53 | O 66% | 0.75 | −0.70 | −0.07 | −0.01 |
| 11 | 3.66 | O 51% | 1.10 | 1.12 | 0.42 | 0.88 |
| 12 | 3.75 | O 60% | −0.19 | 0.20 | 1.16 | 0.39 |
| 13 | 4.35 | O 69% | −0.17 | 0.59 | 0.40 | 0.27 |
| 14 | 4.45 | O 76% | 0.78 | −1.16 | 0.97 | 0.20 |
| 15 | 4.59 | O 38% | −0.77 | 0.95 | 0.54 | 0.24 |
| 16 | 5.06 | O 61% | 0.46 | 0.51 | 0.53 | 0.50 |
| 17 | 5.30 | O 78% | 1.23 | 0.06 | 0.33 | 0.54 |
| 18 | 5.68 | O 82% | 0.46 | 1.26 | 1.32 | 1.01 |
| 19 | 6.05 | O 76% | 1.07 | 1.08 | 0.19 | 0.78 |
| 20 | 6.25 | O 64% | 0.35 | 1.50 | 0.61 | 0.82 |
| 21 | 6.53 | O 78% | 0.99 | 1.19 | 1.67 | 1.28 |
| 22 | 7.01 | O 72% | 0.69 | 1.98 | 0.96 | 1.21 |
| 23 | 7.23 | O 80% | 0.41 | 0.02 | 0.66 | 0.36 |
| 24 | 8.16 | O 83% | 0.72 | 1.27 | 0.62 | 0.87 |
| 25 | 8.37 | O 74% | 0.53 | 0.56 | 1.15 | 0.75 |
| 26 | 8.73 | O 77% | 0.41 | 0.09 | 0.90 | 0.46 |
| 27 | 8.90 | O 78% | 0.20 | 0.56 | 0.84 | 0.53 |
| 28 | 9.52 | O 88% | 0.29 | 0.48 | 1.32 | 0.69 |
| 29 | 10.51 | O 69% | 0.44 | 0.63 | 0.25 | 0.44 |
| 30 | 10.70 | O 75% | 0.28 | 0.19 | 0.48 | 0.32 |
| 31 | 10.96 | O 67% | 0.24 | 0.51 | 0.79 | 0.52 |
| 32 | 11.73 | O 68% | 0.10 | 0.09 | 0.18 | 0.13 |
| 33 | 12.00 | O 89% | 0.45 | 0.57 | 0.49 | 0.50 |
| 34 | 12.86 | O 77% | 0.53 | 0.31 | 0.30 | 0.38 |
| 35 | 13.52 | O 81% | 0.43 | 0.27 | 0.60 | 0.43 |
| 36 | 14.09 | O 78% | 0.20 | 0.24 | 0.20 | 0.21 |
| 37 | 15.50 | O 80% | 0.29 | 0.23 | 0.48 | 0.33 |
| 38 | 16.13 | O 78% | 0.38 | 0.94 | 0.12 | 0.48 |
| 39 | 17.15 | O 71% | 0.28 | 0.27 | 0.28 | 0.28 |
| 40 | 19.17 | O 62% | 0.36 | 0.56 | 0.22 | 0.38 |
| 41 | 19.74 | O 80% | −0.09 | −0.07 | 0.34 | 0.06 |
| 42 | 20.35 | O 80% | 0.03 | 0.32 | 0.35 | 0.23 |
| 43 | 21.79 | O 95% | 0.06 | −0.06 | −0.06 | −0.02 |
| 44 | 22.69 | O 87% | 0.12 | 0.31 | 0.22 | 0.21 |
| 45 | 23.28 | O 86% | 0.13 | 0.33 | 0.30 | 0.26 |
| 46 | 24.33 | N 74% | −0.02 | −0.08 | −0.05 | −0.05 |
| 47 | 24.98 | O 81% | −0.09 | 0.04 | 0.05 | 0.00 |
| 48 | 25.40 | O 74% | 0.23 | 0.04 | 0.24 | 0.17 |
| 49 | 27.87 | O 89% | −0.14 | 0.18 | 0.08 | 0.04 |
| 50 | 28.20 | O 86% | 0.20 | 0.03 | 0.03 | 0.09 |
| 51 | 30.79 | O 77% | 0.07 | 0.03 | −0.02 | 0.02 |
| 52 | 31.20 | O 88% | 0.09 | −0.08 | −0.19 | −0.06 |
| 53 | 31.64 | O 88% | 0.20 | 0.13 | 0.20 | 0.18 |
| 54 | 33.80 | O 68% | 0.19 | 0.08 | 0.05 | 0.11 |
| 55 | 34.96 | O 60% | 0.09 | 0.18 | 0.12 | 0.13 |
| 56 | 40.57 | N 62% | 0.04 | 0.04 | −0.07 | 0.00 |
| 57 | 46.99 | N 70% | 0.07 | 0.26 | 0.22 | 0.18 |

Over the whole mesh, with the branches numbered by frequency at each wave vector:

| Branch | Range (THz) | Mean γ | Its standard deviation | Heat capacity at 300 K (k) | Mostly |
| --- | --- | --- | --- | --- | --- |
| 1 | 0.24i to 1.32 | 1.29 | 1.07 | 0.990 | O 36% |
| 2 | 0.27 to 1.63 | 1.08 | 0.67 | 0.996 | O 33% |
| 3 | 0.38 to 2.00 | 1.09 | 0.57 | 0.994 | O 38% |
| 4 | 1.71 to 2.23 | 1.10 | 0.35 | 0.992 | O 45% |
| 5 | 1.97 to 2.48 | 1.03 | 0.40 | 0.989 | O 47% |
| 6 | 2.19 to 2.73 | 0.77 | 0.31 | 0.987 | O 51% |
| 7 | 2.52 to 2.96 | 0.81 | 0.32 | 0.984 | O 54% |
| 8 | 2.82 to 3.17 | 0.66 | 0.26 | 0.981 | O 58% |
| 9 | 3.06 to 3.48 | 0.65 | 0.22 | 0.978 | O 57% |
| 10 | 3.41 to 3.76 | 0.42 | 0.20 | 0.973 | O 57% |
| 11 | 3.56 to 4.05 | 0.54 | 0.17 | 0.970 | O 57% |
| 12 | 3.75 to 4.19 | 0.56 | 0.23 | 0.967 | O 59% |
| 13 | 4.05 to 4.41 | 0.49 | 0.21 | 0.962 | O 61% |
| 14 | 4.34 to 4.76 | 0.40 | 0.22 | 0.957 | O 68% |
| 15 | 4.53 to 4.99 | 0.40 | 0.29 | 0.952 | O 64% |
| 16 | 4.63 to 5.19 | 0.33 | 0.21 | 0.949 | O 62% |
| 17 | 5.10 to 5.55 | 0.60 | 0.21 | 0.942 | O 73% |
| 18 | 5.40 to 5.84 | 1.00 | 0.26 | 0.936 | O 75% |
| 19 | 5.74 to 6.13 | 0.53 | 0.22 | 0.928 | O 78% |
| 20 | 6.07 to 6.41 | 0.71 | 0.20 | 0.922 | O 74% |
| 21 | 6.45 to 6.78 | 1.34 | 0.23 | 0.912 | O 73% |
| 22 | 6.69 to 7.27 | 0.88 | 0.27 | 0.902 | O 77% |
| 23 | 7.02 to 7.36 | 0.56 | 0.25 | 0.897 | O 76% |
| 24 | 7.85 to 8.27 | 0.60 | 0.11 | 0.873 | O 79% |
| 25 | 8.24 to 8.69 | 0.83 | 0.09 | 0.860 | O 79% |
| 26 | 8.63 to 9.07 | 0.52 | 0.08 | 0.849 | O 77% |
| 27 | 8.91 to 9.34 | 0.45 | 0.06 | 0.841 | O 78% |
| 28 | 9.42 to 9.95 | 0.77 | 0.07 | 0.824 | O 87% |
| 29 | 10.19 to 10.62 | 0.44 | 0.08 | 0.799 | O 74% |
| 30 | 10.54 to 10.86 | 0.45 | 0.06 | 0.789 | O 74% |
| 31 | 10.82 to 11.25 | 0.39 | 0.09 | 0.775 | O 77% |
| 32 | 11.68 to 12.23 | 0.23 | 0.06 | 0.746 | O 66% |
| 33 | 12.06 to 12.79 | 0.41 | 0.06 | 0.726 | O 83% |
| 34 | 12.76 to 13.25 | 0.43 | 0.02 | 0.705 | O 78% |
| 35 | 13.32 to 13.65 | 0.44 | 0.01 | 0.687 | O 79% |
| 36 | 14.01 to 14.45 | 0.19 | 0.02 | 0.661 | O 76% |
| 37 | 15.14 to 15.91 | 0.33 | 0.02 | 0.617 | O 81% |
| 38 | 16.08 to 16.90 | 0.55 | 0.05 | 0.579 | O 75% |
| 39 | 17.05 to 17.30 | 0.28 | 0.04 | 0.552 | O 71% |
| 40 | 18.66 to 19.25 | 0.34 | 0.02 | 0.488 | O 62% |
| 41 | 19.59 to 20.34 | 0.13 | 0.04 | 0.453 | O 78% |
| 42 | 20.38 to 21.45 | 0.20 | 0.04 | 0.425 | O 80% |
| 43 | 21.77 to 21.82 | −0.02 | 0.00 | 0.396 | O 95% |
| 44 | 22.61 to 22.99 | 0.21 | 0.03 | 0.365 | O 89% |
| 45 | 23.19 to 24.11 | 0.23 | 0.02 | 0.346 | O 87% |
| 46 | 24.30 to 24.36 | −0.05 | 0.00 | 0.322 | N 74% |
| 47 | 24.98 to 25.37 | 0.09 | 0.06 | 0.300 | O 77% |
| 48 | 25.42 to 27.07 | 0.04 | 0.06 | 0.273 | O 79% |
| 49 | 27.75 to 28.04 | 0.04 | 0.00 | 0.236 | O 88% |
| 50 | 28.05 to 28.59 | 0.09 | 0.00 | 0.229 | O 86% |
| 51 | 30.74 to 30.88 | 0.02 | 0.01 | 0.179 | O 77% |
| 52 | 31.20 to 31.42 | −0.04 | 0.01 | 0.170 | O 88% |
| 53 | 31.65 to 32.35 | 0.17 | 0.01 | 0.160 | O 89% |
| 54 | 33.31 to 34.70 | 0.13 | 0.02 | 0.133 | O 66% |
| 55 | 35.02 to 36.57 | 0.10 | 0.01 | 0.107 | O 60% |
| 56 | 40.58 to 41.16 | 0.01 | 0.00 | 0.062 | N 62% |
| 57 | 46.92 to 47.57 | 0.18 | 0.00 | 0.030 | N 70% |

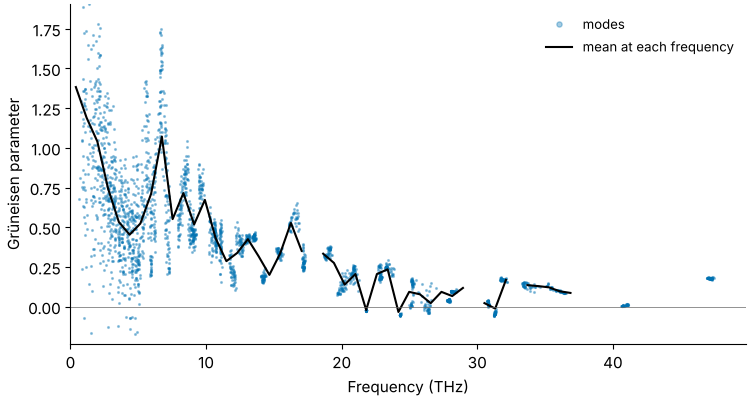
The volume Grüneisen parameters of 2,500 modes of F1 picked at random from the mesh, of which 23 lie outside the plot. A positive one softens as the crystal swells. Modes with a negative one hold 3.6% of the heat capacity at 300 K.

#### Expansion to first order

Warming at a fixed cell builds up a thermal pressure, positive in compression, whose slope with temperature is Σ c·γᵢ/V over the modes, where c is a mode's heat capacity. Letting the cell yield turns that into α = S·Σ c·γ/V. At 300 K, Cv = 2.0324 k per atom and V = 13.771 Å³ per atom, so Cv/V = 2.0376 MPa/K.

| Direction | γ, weighted by heat capacity | Thermal pressure's slope (MPa/K) | α (10⁻⁶/K) |
| --- | --- | --- | --- |
| xx | 0.571 | 1.164 | 19.30 |
| yy | 0.608 | 1.238 | 14.92 |
| zz | 0.588 | 1.199 | 13.28 |
| yz | 0.059 | 0.119 | −8.71 |
| xz | −0.002 | −0.003 | −15.25 |
| xy | 0.050 | 0.101 | 21.49 |

The first three add up to a volume coefficient of 47.5×10⁻⁶/K, and the shears are engineering strains. The tensor's principal values are 5.7, 9.8, 32.1×10⁻⁶/K. Zero-point motion alone swells the static cell by 0.83% in volume. The heat capacity at constant pressure adds T·V·α·C·α, which is 0.0174 k per atom at 300 K.

| T (K) | γ = αBV/Cv | α along a (10⁻⁶/K) | along b | along c | α volume | Volume over the static one (%) | Cp (J/(K mol of atoms)) |
| --- | --- | --- | --- | --- | --- | --- | --- |
| 30 | 1.352 | 5.60 | 6.38 | 0.85 | 12.14 | 0.846 | 1.882 |
| 40 | 1.171 | 7.55 | 8.32 | 1.46 | 16.40 | 0.860 | 2.938 |
| 50 | 1.056 | 9.19 | 9.83 | 2.08 | 20.05 | 0.879 | 3.983 |
| 75 | 0.901 | 12.23 | 12.59 | 3.61 | 27.22 | 0.938 | 6.342 |
| 100 | 0.820 | 14.24 | 14.43 | 4.98 | 32.40 | 1.013 | 8.307 |
| 125 | 0.766 | 15.65 | 15.70 | 6.10 | 36.25 | 1.099 | 9.951 |
| 150 | 0.726 | 16.67 | 16.63 | 7.00 | 39.17 | 1.194 | 11.355 |
| 200 | 0.666 | 18.03 | 17.87 | 8.28 | 43.20 | 1.400 | 13.665 |
| 250 | 0.622 | 18.88 | 18.65 | 9.10 | 45.77 | 1.623 | 15.521 |
| 300 | 0.589 | 19.44 | 19.18 | 9.65 | 47.50 | 1.857 | 17.043 |
| 350 | 0.563 | 19.85 | 19.55 | 10.03 | 48.73 | 2.097 | 18.297 |
| 400 | 0.544 | 20.16 | 19.83 | 10.31 | 49.62 | 2.343 | 19.331 |
| 450 | 0.528 | 20.39 | 20.04 | 10.52 | 50.30 | 2.593 | 20.186 |
| 500 | 0.516 | 20.58 | 20.21 | 10.68 | 50.82 | 2.846 | 20.896 |
| 600 | 0.499 | 20.84 | 20.45 | 10.90 | 51.57 | 3.358 | 21.988 |
| 700 | 0.488 | 21.02 | 20.61 | 11.04 | 52.06 | 3.877 | 22.771 |
| 800 | 0.480 | 21.15 | 20.73 | 11.14 | 52.39 | 4.399 | 23.352 |
| 900 | 0.474 | 21.24 | 20.81 | 11.21 | 52.64 | 4.924 | 23.796 |

Under 30 K the mesh is too coarse for the few modes that count. By 1000 K the strain from warming has passed 1.7% in the mean or 3% in one direction, and a theory of first order gives no value.

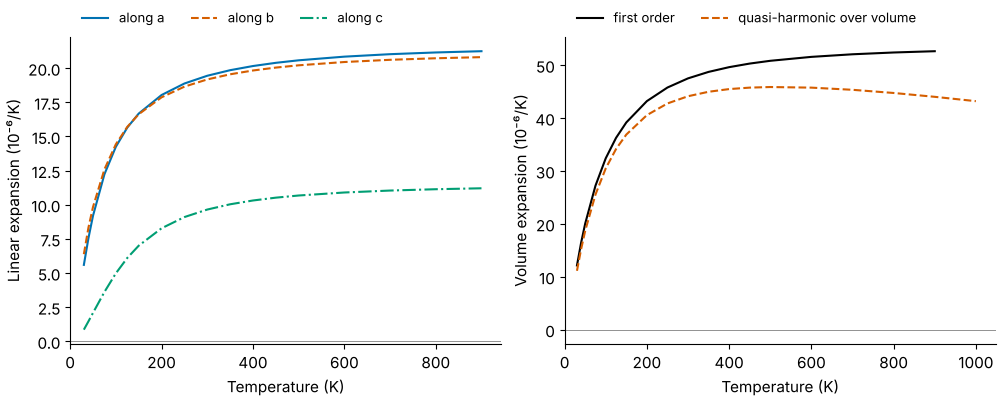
The coefficients of thermal expansion of F1, along the conventional cell's axes to first order (left) and of its volume (right). The first-order curves end before the strain from warming passes 1.7% in the mean or 3% in one direction. The quasi-harmonic curve ends where its least free energy leaves the volumes in the fit, or at 1,000 K.

#### The quasi-harmonic approximation over volume

At each of these volumes the cell's shape and the atoms were relaxed in the static potential, and the phonons were calculated again. Energies are in meV per atom, the static one being measured from the static minimum.

| Change (%) | Volume (Å³/atom) | Static energy | Static pressure (GPa) | Lowest mode (THz) | Mean (THz) | Phonons' free energy at 0 K | 300 K | 600 K | 900 K | In the fit |
| --- | --- | --- | --- | --- | --- | --- | --- | --- | --- | --- |
| −3.5 | 13.289 | 1.44 | 1.001 | 0.25i | 14.058 | 87.21 | 56.57 | −27.75 | −146.42 | yes |
| −2.0 | 13.496 | 0.46 | 0.542 | 0.23i | 14.008 | 86.90 | 55.91 | −28.93 | −148.15 | yes |
| −1.0 | 13.634 | 0.11 | 0.262 | 0.25i | 13.977 | 86.71 | 55.48 | −29.72 | −149.30 | yes |
| 0.0 | 13.771 | 0.00 | 0.000 | 0.25i | 13.947 | 86.52 | 55.07 | −30.46 | −150.38 | yes |
| 1.0 | 13.909 | 0.11 | −0.244 | 0.26i | 13.919 | 86.35 | 54.68 | −31.17 | −151.42 | yes |
| 2.0 | 14.047 | 0.42 | −0.473 | 0.25i | 13.892 | 86.18 | 54.32 | −31.80 | −152.35 | yes |
| 3.5 | 14.253 | 1.23 | −0.789 | 0.25i | 13.853 | 85.94 | 53.79 | −32.75 | −153.74 | yes |
| 5.0 | 14.460 | 2.44 | −1.074 | 0.25i | 13.817 | 85.71 | 53.30 | −33.65 | −155.05 | yes |
| 7.0 | 14.735 | 4.58 | −1.411 | 0.27i | 13.772 | 85.43 | 52.70 | −34.71 | −156.60 | yes |
| 9.5 | 15.080 | 8.01 | −1.772 | 0.29i | 13.721 | 85.12 | 51.98 | −36.01 | −158.51 | yes |

Modes that are imaginary or under 0.1 THz are left out of the sums, and take their entropy with them. So the fit uses the longest run of volumes round the static one in which a real lowest mode keeps a third of its frequency, the share that is left out changes by under 0.05%, the cell relaxed, and the results lie on smooth curves.

The static energy is fitted by a third-order Birch–Murnaghan curve, which gives the calculated pressures within 0.01 GPa, and the phonons' free energy by a parabola, which misses it at 300 K by at most 0.024 meV per atom. Their sum F is least at the equilibrium volume. There B = V·∂²F/∂V², α = (∂s/∂V)/B with s the entropy, and Cp = Cv + T·V·B·α².

| T (K) | Volume (Å³/atom) | B (GPa) | α volume (10⁻⁶/K) | The same to first order | Cp (J/(K mol of atoms)) |
| --- | --- | --- | --- | --- | --- |
| 0 | 13.8854 | 24.9 | 0.0 | 0.0 | 0.000 |
| 50 | 13.8917 | 24.9 | 18.7 | 20.1 | 4.009 |
| 75 | 13.8993 | 24.9 | 25.5 | 27.2 | 6.372 |
| 100 | 13.9091 | 24.9 | 30.5 | 32.4 | 8.337 |
| 125 | 13.9203 | 24.8 | 34.1 | 36.3 | 9.981 |
| 150 | 13.9329 | 24.8 | 36.9 | 39.2 | 11.383 |
| 200 | 13.9597 | 24.7 | 40.6 | 43.2 | 13.687 |
| 250 | 13.9888 | 24.7 | 42.8 | 45.8 | 15.536 |
| 300 | 14.0192 | 24.6 | 44.1 | 47.5 | 17.051 |
| 350 | 14.0506 | 24.6 | 45.0 | 48.7 | 18.296 |
| 400 | 14.0823 | 24.5 | 45.5 | 49.6 | 19.321 |
| 450 | 14.1146 | 24.4 | 45.8 | 50.3 | 20.166 |
| 500 | 14.1472 | 24.4 | 45.9 | 50.8 | 20.864 |
| 600 | 14.2121 | 24.3 | 45.8 | 51.6 | 21.931 |
| 700 | 14.2770 | 24.3 | 45.3 | 52.1 | 22.687 |
| 800 | 14.3415 | 24.2 | 44.7 | 52.4 | 23.237 |
| 900 | 14.4050 | 24.2 | 44.0 | 52.6 | 23.647 |
| 1000 | 14.4682 | 24.3 | 43.2 | none | 23.961 |

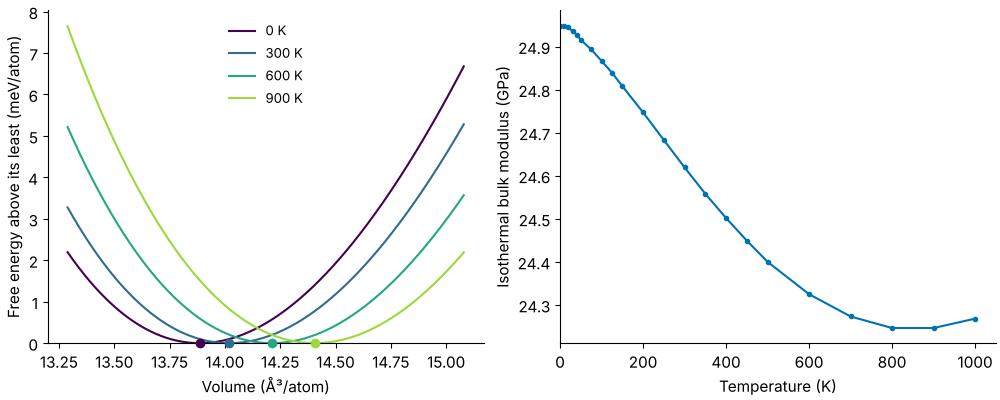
The fitted quasi-harmonic free energy of F1 against volume, each curve measured from its own lowest value, with a dot on each minimum that lies inside the range (left). The bulk modulus is the curvature at the minimum (right).

#### Error bars

The first-order calculation was repeated with a supercell of 1254 atoms, a mesh of 10×6×6 and strains of ±1.0%. Its lowest mode is 0.57i THz. At 300 K the two runs give the following.

| Run | α along a (10⁻⁶/K) | along b | along c | α volume | γ = αBV/Cv | Static B (GPa) | Cp (J/(K mol of atoms)) | Entropy (J/(K mol of atoms)) |
| --- | --- | --- | --- | --- | --- | --- | --- | --- |
| Main | 19.44 | 19.18 | 9.65 | 47.50 | 0.59 | 25.27 | 17.04 | 20.27 |
| Repeated | 19.15 | 19.05 | 9.79 | 47.76 | 0.59 | 25.30 | 17.03 | 20.24 |

The fit over volume was repeated without an outer volume.

| Fit | B (GPa) | α volume (10⁻⁶/K) |
| --- | --- | --- |
| All volumes | 24.62 | 44.12 |
| Without the smallest | 24.55 | 44.09 |
| Without the largest | 24.84 | 43.52 |

| Value | Source | Arithmetic | Change |
| --- | --- | --- | --- |
| Volume expansion, first order (10⁻⁶/K) | supercell, mesh and strain | 47.76 − 47.50 | 0.26 |
| Volume expansion, first order (10⁻⁶/K) | the two theories | 44.12 − 47.50 | −3.38 |
| Volume expansion, quasi-harmonic over volume (10⁻⁶/K) | the two theories | 47.50 − 44.12 | 3.38 |
| Volume expansion, quasi-harmonic over volume (10⁻⁶/K) | the fit's range | 43.52 − 44.12 | −0.60 |
| Grüneisen parameter, αBV/Cv | supercell, mesh and strain | 0.59 − 0.59 | 0.00 |
| Grüneisen parameter, αBV/Cv | the two theories | −3.38 × 0.0124, which is BV/Cv in 10⁶ K | −0.04 |
| Cp (J/(K mol of atoms)) | supercell, mesh and strain | 17.03 − 17.04 | −0.01 |
| Cp (J/(K mol of atoms)) | the expansion's bar | 2 × 3.39/47.50 × 0.14, which is Cp − Cv | 0.02 |
| Vibrational entropy (J/(K mol of atoms)) | supercell, mesh and strain | 20.24 − 20.27 | −0.03 |
| Static bulk modulus (GPa) | supercell, mesh and strain | 25.30 − 25.27 | 0.03 |
| Bulk modulus, quasi-harmonic over volume (GPa) | the fit's range | 24.84 − 24.62 | 0.22 |

A value's bar is the root of the sum of the squares of its changes, and at least one in the last place that is printed.

### The polymorph's values

| At 300 K | Value | Error bar | The bar covers |
| --- | --- | --- | --- |
| Volume expansion, first order (10⁻⁶/K) | 47.5 | ±3.4 | supercell, mesh and strain; the two theories |
| Volume expansion, quasi-harmonic over volume (10⁻⁶/K) | 44.1 | ±3.4 | the two theories; the fit's range |
| Grüneisen parameter, αBV/Cv | 0.59 | ±0.04 | supercell, mesh and strain; the two theories |
| Cp (J/(K mol of atoms)) | 17.04 | ±0.02 | supercell, mesh and strain; the expansion's bar |
| Vibrational entropy (J/(K mol of atoms)) | 20.27 | ±0.03 | supercell, mesh and strain |
| Static bulk modulus (GPa) | 25.3 | ±0.1 | supercell, mesh and strain |
| Bulk modulus, quasi-harmonic over volume (GPa) | 24.6 | ±0.2 | the fit's range |
| Cp (J/(g K)) | 0.510 | ±0.001 | supercell, mesh and strain; the expansion's bar |
| Debye temperature of the hot limit, from the mean square frequency (K) | 1111 | not calculated | nothing |

The linear expansion of F1 at 300 K, to first order and in 10⁻⁶/K, is:

| Run | Along a | Along b | Along c | Least principal value | Middle | Greatest |
| --- | --- | --- | --- | --- | --- | --- |
| Main | 19.4 | 19.2 | 9.6 | 5.7 | 9.8 | 32.1 |
| Repeated with other settings | 19.2 | 19.1 | 9.8 | 5.2 | 9.8 | 32.7 |

As a test, six supercells were drawn from the harmonic phonons' own distribution of displacements, with zero-point motion. This is the rms force that the harmonic constants miss in them, as a share of the whole, at the first of 100, 300 and 600 K where it passes 40%. The test's supercell is smaller than the phonons', and has harmonic constants of its own. A large share need not shift an element's mean frequency much.

| T (K) | All atoms of F1 | N | O | P | V | Se | Yb |
| --- | --- | --- | --- | --- | --- | --- | --- |
| 600 | 42% | 27% | 46% | 33% | 41% | 46% | 40% |

No bar covers anharmonicity beyond the quasi-harmonic level or the functional's error. With the force constants interpolated between the supercell's own wave vectors, F1 has imaginary modes down to 0.25i THz, which are left out of any sum that meets them. At q = (−1/13, 1/13, 1/13) in the conventional cell's reciprocal axes, interpolation gives 0.25i THz, and a supercell that holds that wave vector gives 0.38 THz. So that mode is an artefact of the interpolation. The potential has no spins, so magnetic order, its heat capacity and its coupling to the lattice are left out. In F1 42% of the rms force at 600 K isn't harmonic, so its values at that temperature and above are rough. No separate long-range electric term is added to the phonons, so the splitting of longitudinal from transverse optical modes is missing at Γ and rough near it. Values above room temperature assume that the phase survives.

## Thermal conductivity of the lattice of polymorph F1

The phonons here are calculated in the learned interatomic potential that was used for the structure search.

Phonons carry heat in two ways. Each mode travels as a particle until it is scattered, which gives κ = Σ c·v·v·τ/V from its heat capacity c, group velocity v and lifetime τ. Where branches lie closer together than their widths, heat also passes between them like a wave. That second part, the coherence, comes from the terms of the Green–Kubo formula that join two different branches at one wave vector, each weighted by a Lorentzian of their difference in frequency with the sum of their widths. It is negligible in simple crystals, but its share grows with temperature, and it can dominate in large or soft cells. Both need the modes' widths, and so the cubic part of the energy.

Polymorph F1's values are those of ordering F1-1 (P1, 19 atoms) alone. It stands for 100% of the weight at 300 K, which is its own and that of any other orderings that weren't calculated and are assigned to it. It is periodic, so disorder among the sites isn't included.

### Polymorph F1

The structure (19 atoms in the primitive cell) is at rest in the potential, and its harmonic constants come from a supercell of 3021 atoms.

#### How anharmonic it is

Six supercells were drawn at each temperature from the harmonic phonons' own distribution of displacements, with zero-point motion and without modes under 0.3 THz. The measure is the rms of the force that the harmonic constants miss, over the rms of the whole force. The test's supercell is smaller than the phonons', and has harmonic constants of its own. Perturbation theory is taken here to be rough where that passes 0.4.

| T (K) | All atoms | N | O | P | V | Se | Yb |
| --- | --- | --- | --- | --- | --- | --- | --- |
| 100 | 0.193 | 0.169 | 0.201 | 0.188 | 0.190 | 0.200 | 0.196 |
| 300 | 0.288 | 0.239 | 0.311 | 0.217 | 0.298 | 0.310 | 0.287 |
| 600 | 0.419 | 0.272 | 0.456 | 0.331 | 0.409 | 0.456 | 0.405 |

#### Third-order force constants

Each atom of the primitive cell was moved by ±0.03 Å along each axis, together with each atom within 5.16 Å of it, in a supercell of 152 atoms. That took 29,772 supercells. From the force F on a third atom, Φ = −[F(+,+) − F(+,−) − F(−,+) + F(−,−)]/(4h²), where h is the step. The constants were kept for the 17,215 ordered sets of three atoms, the first in the primitive cell, that all lie within that range of one another. They should not depend on the order of the three, and averaging over the orders changed them by 0.22%. They should also sum to zero over any one atom, since moving the whole crystal costs nothing. The cut-off breaks that rule slightly, and restoring it changed them by 0.66%.

#### Widths

A mode decays into two others, or merges with one, at a rate given by the golden rule, and its width is that rate over 2π. The sum runs over a mesh of 324 wave vectors, of which 164 are distinct, with tetrahedra for the conservation of energy. Natural isotopes add a width that doesn't depend on temperature. Widths here are full widths in THz, and a lifetime is τ = 1/(2π × width). These are the optical modes at Γ. The rule fails for a mode that is wider than its frequency, and overstates the isotopes' width in a flat branch. No separate long-range electric term is added to the phonons, so the splitting of longitudinal from transverse optical modes is missing at Γ and rough near it.

| Mode | THz | Width at 100 K | 300 K | 600 K | From isotopes | Lifetime at 300 K (ps) |
| --- | --- | --- | --- | --- | --- | --- |
| 4 | 1.81 | 0.0296 | 0.1079 | 0.2213 | 0.0002 | 1.47 |
| 5 | 2.03 | 0.0172 | 0.0629 | 0.1288 | 0.0002 | 2.53 |
| 6 | 2.34 | 0.0359 | 0.1301 | 0.2670 | 0.0003 | 1.22 |
| 7 | 2.51 | 0.0326 | 0.1152 | 0.2353 | 0.0001 | 1.38 |
| 8 | 2.91 | 0.0297 | 0.1029 | 0.2106 | 0.0005 | 1.54 |
| 9 | 3.24 | 0.0559 | 0.1902 | 0.3872 | 0.0004 | 0.835 |
| 10 | 3.53 | 0.0468 | 0.1620 | 0.3324 | 0.0004 | 0.980 |
| 11 | 3.66 | 0.0453 | 0.1570 | 0.3218 | 0.0004 | 1.01 |
| 12 | 3.75 | 0.0407 | 0.1395 | 0.2858 | 0.0005 | 1.14 |
| 13 | 4.35 | 0.0673 | 0.2294 | 0.4695 | 0.0004 | 0.693 |
| 14 | 4.45 | 0.0656 | 0.2385 | 0.4903 | 0.0004 | 0.666 |
| 15 | 4.59 | 0.0439 | 0.1511 | 0.3102 | 0.0010 | 1.05 |
| 16 | 5.06 | 0.0596 | 0.1950 | 0.3979 | 0.0014 | 0.811 |
| 17 | 5.30 | 0.0698 | 0.2164 | 0.4373 | 0.0007 | 0.733 |
| 18 | 5.68 | 0.0801 | 0.2564 | 0.5226 | 0.0003 | 0.620 |
| 19 | 6.05 | 0.0875 | 0.2642 | 0.5324 | 0.0004 | 0.601 |
| 20 | 6.25 | 0.0836 | 0.2518 | 0.5071 | 0.0024 | 0.626 |
| 21 | 6.53 | 0.1306 | 0.4182 | 0.8549 | 0.0006 | 0.380 |
| 22 | 7.01 | 0.1233 | 0.3630 | 0.7297 | 0.0009 | 0.437 |
| 23 | 7.23 | 0.1037 | 0.3045 | 0.6142 | 0.0018 | 0.520 |
| 24 | 8.16 | 0.0955 | 0.2702 | 0.5441 | 0.0006 | 0.588 |
| 25 | 8.37 | 0.0996 | 0.2902 | 0.5902 | 0.0012 | 0.546 |
| 26 | 8.73 | 0.0863 | 0.2609 | 0.5320 | 0.0028 | 0.604 |
| 27 | 8.90 | 0.0549 | 0.1540 | 0.3099 | 0.0009 | 1.03 |
| 28 | 9.52 | 0.1322 | 0.3628 | 0.7268 | 0.0026 | 0.436 |
| 29 | 10.51 | 0.0811 | 0.2393 | 0.4933 | 0.0008 | 0.663 |
| 30 | 10.70 | 0.0943 | 0.2534 | 0.5087 | 0.0010 | 0.625 |
| 31 | 10.96 | 0.0863 | 0.2426 | 0.4971 | 0.0007 | 0.654 |
| 32 | 11.73 | 0.1024 | 0.2765 | 0.5627 | 0.0003 | 0.575 |
| 33 | 12.00 | 0.1361 | 0.3794 | 0.7724 | 0.0006 | 0.419 |
| 34 | 12.86 | 0.1247 | 0.3184 | 0.6418 | 0.0022 | 0.496 |
| 35 | 13.52 | 0.1126 | 0.2662 | 0.5211 | 0.0124 | 0.571 |
| 36 | 14.09 | 0.0757 | 0.1919 | 0.3832 | 0.0024 | 0.819 |
| 37 | 15.50 | 0.1276 | 0.3166 | 0.6372 | 0.0166 | 0.478 |
| 38 | 16.13 | 0.1603 | 0.3906 | 0.7832 | 0.0118 | 0.395 |
| 39 | 17.15 | 0.1267 | 0.2831 | 0.5589 | 0.0104 | 0.542 |
| 40 | 19.17 | 0.1273 | 0.2439 | 0.4655 | 0.0034 | 0.643 |
| 41 | 19.74 | 0.2025 | 0.4705 | 0.9247 | 0.0046 | 0.335 |
| 42 | 20.35 | 0.1138 | 0.2228 | 0.4240 | 0.0000 | 0.714 |
| 43 | 21.79 | 0.0074 | 0.0234 | 0.0499 | 0.2347 | 0.616 |
| 44 | 22.69 | 0.1141 | 0.2124 | 0.3961 | 0.0080 | 0.722 |
| 45 | 23.28 | 0.0752 | 0.1564 | 0.3015 | 0.0117 | 0.947 |
| 46 | 24.33 | 0.0124 | 0.0313 | 0.0637 | 0.3705 | 0.396 |
| 47 | 24.98 | 0.0285 | 0.0751 | 0.1507 | 0.0019 | 2.07 |
| 48 | 25.40 | 0.1213 | 0.2267 | 0.4263 | 0.0000 | 0.702 |
| 49 | 27.87 | 0.0654 | 0.1068 | 0.1878 | 0.0842 | 0.833 |
| 50 | 28.20 | 0.1152 | 0.1894 | 0.3328 | 0.0558 | 0.649 |
| 51 | 30.79 | 0.1802 | 0.2463 | 0.4065 | 0.2192 | 0.342 |
| 52 | 31.20 | 0.0108 | 0.0211 | 0.0409 | 0.0000 | 7.53 |
| 53 | 31.64 | 0.2362 | 0.3265 | 0.5400 | 0.0000 | 0.487 |
| 54 | 33.80 | 0.1098 | 0.2014 | 0.3670 | 0.0100 | 0.753 |
| 55 | 34.96 | 0.0693 | 0.1284 | 0.2306 | 0.0000 | 1.24 |
| 56 | 40.57 | 0.0204 | 0.0556 | 0.1223 | 0.0000 | 2.86 |
| 57 | 46.99 | 0.1063 | 0.1565 | 0.2523 | 0.1588 | 0.505 |

Over the whole mesh at 300 K, with the branches numbered by frequency and the means weighted by heat capacity:

| Branch | Mean THz | Heat capacity (kJ/(m³ K)) | Mean speed (km/s) | Mean width (THz) | Particle conductivity (mW/(m K)) |
| --- | --- | --- | --- | --- | --- |
| 1 | 0.95 | 52.2 | 1.092 | 0.0416 | 219.3 |
| 2 | 1.28 | 52.4 | 1.179 | 0.0439 | 232.1 |
| 3 | 1.63 | 52.3 | 1.059 | 0.0575 | 175.2 |
| 4 | 1.98 | 52.3 | 0.764 | 0.0794 | 26.8 |
| 5 | 2.23 | 52.2 | 0.689 | 0.0887 | 18.4 |
| 6 | 2.47 | 52.1 | 0.768 | 0.0984 | 21.1 |
| 7 | 2.77 | 51.9 | 0.612 | 0.1056 | 12.4 |
| 8 | 3.01 | 51.8 | 0.602 | 0.1181 | 10.5 |
| 9 | 3.27 | 51.6 | 0.596 | 0.1291 | 9.4 |
| 10 | 3.58 | 51.3 | 0.508 | 0.1448 | 6.4 |
| 11 | 3.80 | 51.2 | 0.561 | 0.1540 | 7.2 |
| 12 | 4.00 | 51.0 | 0.562 | 0.1653 | 6.4 |
| 13 | 4.27 | 50.8 | 0.511 | 0.1873 | 4.9 |
| 14 | 4.53 | 50.5 | 0.486 | 0.2068 | 3.8 |
| 15 | 4.79 | 50.3 | 0.521 | 0.2146 | 4.1 |
| 16 | 4.97 | 50.1 | 0.554 | 0.2076 | 5.3 |
| 17 | 5.31 | 49.7 | 0.398 | 0.2579 | 2.0 |
| 18 | 5.61 | 49.4 | 0.502 | 0.3131 | 2.5 |
| 19 | 5.94 | 49.0 | 0.482 | 0.2504 | 2.8 |
| 20 | 6.20 | 48.6 | 0.425 | 0.2623 | 2.2 |
| 21 | 6.61 | 48.1 | 0.412 | 0.4225 | 1.3 |
| 22 | 6.98 | 47.6 | 0.532 | 0.3378 | 2.7 |
| 23 | 7.19 | 47.3 | 0.397 | 0.2786 | 1.7 |
| 24 | 8.04 | 46.1 | 0.482 | 0.2669 | 2.5 |
| 25 | 8.46 | 45.4 | 0.498 | 0.2593 | 2.6 |
| 26 | 8.82 | 44.8 | 0.517 | 0.2801 | 2.7 |
| 27 | 9.08 | 44.4 | 0.429 | 0.2239 | 2.8 |
| 28 | 9.62 | 43.5 | 0.535 | 0.3362 | 2.3 |
| 29 | 10.37 | 42.2 | 0.468 | 0.2850 | 2.1 |
| 30 | 10.67 | 41.6 | 0.352 | 0.2646 | 1.3 |
| 31 | 11.06 | 40.9 | 0.474 | 0.2246 | 2.8 |
| 32 | 11.90 | 39.4 | 0.662 | 0.2650 | 4.8 |
| 33 | 12.45 | 38.3 | 0.834 | 0.3130 | 6.3 |
| 34 | 13.03 | 37.2 | 0.593 | 0.2839 | 3.0 |
| 35 | 13.52 | 36.2 | 0.340 | 0.3380 | 0.8 |
| 36 | 14.22 | 34.9 | 0.456 | 0.1821 | 2.6 |
| 37 | 15.41 | 32.6 | 0.544 | 0.3456 | 1.9 |
| 38 | 16.44 | 30.5 | 1.115 | 0.3495 | 7.5 |
| 39 | 17.18 | 29.1 | 0.236 | 0.2590 | 0.4 |
| 40 | 18.99 | 25.8 | 0.664 | 0.2680 | 2.6 |
| 41 | 20.01 | 23.9 | 0.773 | 0.3889 | 2.4 |
| 42 | 20.86 | 22.4 | 0.769 | 0.3391 | 3.6 |
| 43 | 21.79 | 20.9 | 0.037 | 0.2607 | 0.0 |
| 44 | 22.81 | 19.3 | 0.401 | 0.2002 | 1.0 |
| 45 | 23.48 | 18.2 | 0.874 | 0.2374 | 4.1 |
| 46 | 24.32 | 17.0 | 0.040 | 0.3593 | 0.0 |
| 47 | 25.18 | 15.8 | 0.455 | 0.1860 | 1.6 |
| 48 | 26.24 | 14.4 | 1.383 | 0.1782 | 11.9 |
| 49 | 27.87 | 12.4 | 0.246 | 0.1976 | 0.3 |
| 50 | 28.18 | 12.1 | 0.382 | 0.2205 | 0.8 |
| 51 | 30.80 | 9.4 | 0.128 | 0.3247 | 0.0 |
| 52 | 31.29 | 9.0 | 0.193 | 0.1168 | 0.2 |
| 53 | 31.91 | 8.4 | 0.774 | 0.2451 | 1.5 |
| 54 | 33.71 | 7.0 | 1.151 | 0.1870 | 3.9 |
| 55 | 35.87 | 5.6 | 1.497 | 0.1899 | 4.8 |
| 56 | 40.90 | 3.3 | 0.563 | 0.1219 | 0.6 |
| 57 | 47.11 | 1.6 | 0.547 | 0.1926 | 0.2 |

The heat capacity comes to 2.04 MJ/(m³ K), and the last column to 0.864 W/(m K). The mean mode moves at 0.59 km/s and has a width of 0.22 THz, against a mean spacing between branches of 47.57/57 = 0.83 THz. Weighted by the particle conductivity, the median speed is 2.12 km/s, the median lifetime 5.4 ps and the median mean free path 12 nm.

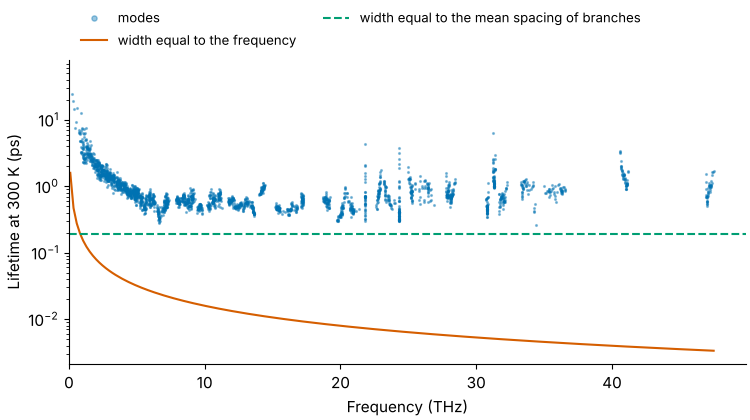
The lifetimes at 300 K of 2,500 modes of F1, picked at random from the mesh's distinct wave vectors. Modes below the dashed line overlap their neighbours, as do some above it where branches crowd. Below the solid line a mode would hardly oscillate, and none of those drawn lies there.

#### The conductivity

Conductivities are in W/(m K). x, y and z are the Cartesian axes in which the conventional cell's unit vectors are a = (1.000, 0.003, −0.005), b = (−0.192, −0.981, 0.004), c = (−0.294, 0.058, −0.954).

| T (K) | xx | yy | zz | yz | xz | xy | Mean as particles | Mean between branches | Mean in total | Width ÷ frequency, capped at 100%, mean by heat capacity |
| --- | --- | --- | --- | --- | --- | --- | --- | --- | --- | --- |
| 50 | 5.143 | 6.793 | 8.522 | −0.146 | 1.516 | −1.924 | 6.801 | 0.019 | 6.820 | 0.5% |
| 100 | 2.125 | 2.750 | 3.415 | −0.050 | 0.609 | −0.772 | 2.688 | 0.075 | 2.763 | 1.2% |
| 150 | 1.414 | 1.844 | 2.228 | −0.013 | 0.390 | −0.516 | 1.697 | 0.132 | 1.828 | 1.8% |
| 200 | 1.121 | 1.479 | 1.731 | 0.007 | 0.293 | −0.412 | 1.262 | 0.182 | 1.444 | 2.4% |
| 300 | 0.893 | 1.179 | 1.308 | 0.028 | 0.204 | −0.320 | 0.864 | 0.262 | 1.126 | 3.3% |
| 400 | 0.812 | 1.053 | 1.128 | 0.039 | 0.161 | −0.279 | 0.674 | 0.323 | 0.998 | 4.2% |
| 500 | 0.774 | 0.986 | 1.033 | 0.045 | 0.136 | −0.254 | 0.559 | 0.372 | 0.931 | 5.0% |
| 600 | 0.753 | 0.945 | 0.976 | 0.049 | 0.119 | −0.238 | 0.478 | 0.413 | 0.891 | 5.8% |
| 750 | 0.734 | 0.909 | 0.928 | 0.052 | 0.101 | −0.222 | 0.394 | 0.463 | 0.857 | 7.1% |
| 900 | 0.725 | 0.889 | 0.902 | 0.055 | 0.089 | −0.210 | 0.334 | 0.504 | 0.839 | 8.3% |

At 300 K the principal values are 0.633, 1.29 and 1.46, and the terms between branches give 23% of the mean. From 300 to 600 K the mean goes as T to the power −0.34, where particles with a classical heat capacity would give −1. The value at 50 K hangs on few modes, and is the least sure.

With the heat capacity C, the mean conductivity gives the diffusivity κ/C, which sets how fast a change of temperature spreads, and the effusivity √(κC), which sets how much heat a surface takes up.

| T (K) | κ (W/(m K)) | C (MJ/(m³ K)) | Diffusivity (mm²/s) | Effusivity (W √s/(m² K)) |
| --- | --- | --- | --- | --- |
| 100 | 2.76 | 0.998 | 2.77 | 1660 |
| 300 | 1.13 | 2.04 | 0.553 | 1510 |
| 600 | 0.891 | 2.61 | 0.341 | 1530 |

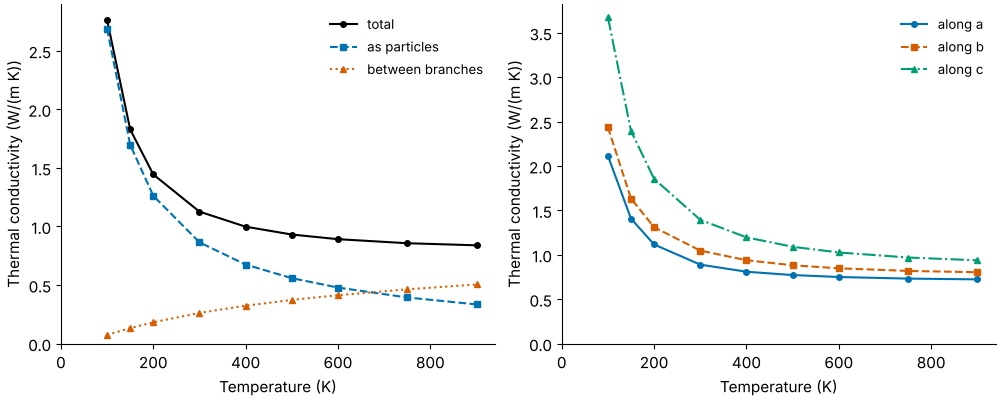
The lattice's thermal conductivity of F1, from the first run (on a mesh, with Lorentzian lines), as the mean over directions with its two parts (left), and in total along the conventional cell's axes (right).

#### Which phonons carry it

| Frequency (THz) | Particle conductivity at 300 K (mW/(m K)) |
| --- | --- |
| 0.00 to 2.38 | 672.5 |
| 2.38 to 4.76 | 83.4 |
| 4.76 to 7.14 | 20.8 |
| 7.14 to 9.52 | 12.5 |
| 9.52 to 11.89 | 10.1 |
| 11.89 to 14.27 | 14.7 |
| 14.27 to 16.65 | 8.8 |
| 16.65 to 19.03 | 3.7 |
| 19.03 to 21.41 | 6.8 |
| 21.41 to 23.79 | 4.9 |
| 23.79 to 26.17 | 8.9 |
| 26.17 to 28.55 | 6.0 |
| 28.55 to 30.93 | 0.0 |
| 30.93 to 33.30 | 1.7 |
| 33.30 to 35.68 | 6.5 |
| 35.68 to 38.06 | 2.2 |
| 38.06 to 40.44 | 0.0 |
| 40.44 to 42.82 | 0.6 |
| 42.82 to 45.20 | 0.0 |
| 45.20 to 47.58 | 0.2 |

| Mean free path up to (nm) | Share of the particle conductivity |
| --- | --- |
| 0.24 | 1.0% |
| 0.48 | 6.0% |
| 0.96 | 13.4% |
| 1.9 | 23.0% |
| 3.9 | 33.4% |
| 7.7 | 42.6% |
| 15 | 54.6% |
| 31 | 71.4% |
| 62 | 90.8% |

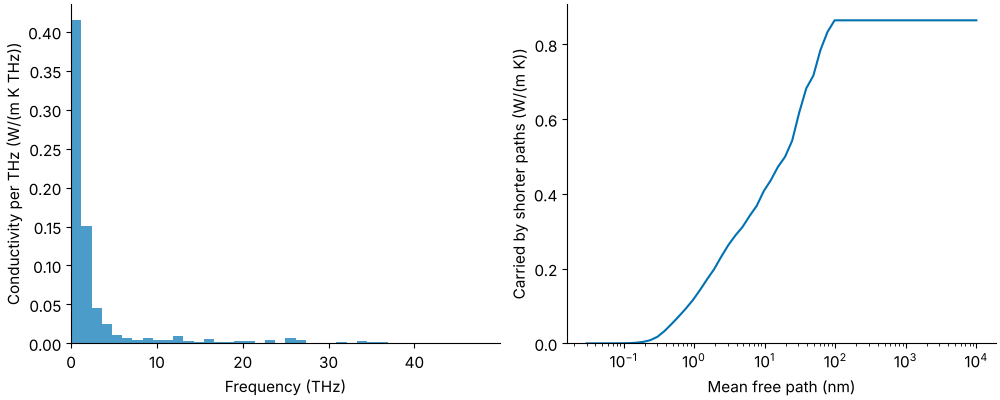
Which phonons of F1 carry the particle part of the conductivity at 300 K, by frequency (left) and accumulated over mean free path (right). Half of it comes from under 1.0 THz, and half from paths shorter than 12 nm.

Walls a distance L apart add a rate of about v/L to each mode. This is the mean conductivity with them, taking the terms between branches as unchanged, beside that of an isotopically pure crystal.

| T (K) | Large crystal | L = 10 nm | L = 30 nm | L = 100 nm | L = 1,000 nm | No isotopes |
| --- | --- | --- | --- | --- | --- | --- |
| 100 | 2.76 | 0.755 | 1.19 | 1.76 | 2.55 | 2.78 |
| 300 | 1.13 | 0.700 | 0.852 | 0.994 | 1.11 | 1.13 |
| 600 | 0.891 | 0.727 | 0.800 | 0.854 | 0.887 | 0.896 |

#### Convergence

At 300 K, as means over directions in W/(m K):

| Run | Wave vectors | Range of the constants (Å) | As particles | Between branches | Total |
| --- | --- | --- | --- | --- | --- |
| Main | 324 | 5.16 | 0.864 | 0.262 | 1.126 |
| Coarser mesh | 140 | 5.16 | 0.785 | 0.257 | 1.042 |
| Coarser mesh and shorter range | 140 | 4.23 | 0.743 | 0.257 | 0.999 |

The runs' differences give an error bar on the mean at 300 K. Where the finer mesh gives more, what a mesh misses is taken to go as its spacing.

| Source | Arithmetic | Change (W/(m K)) |
| --- | --- | --- |
| Mesh, carried on to an endless one | (1.126 − 1.042)/(∛(324/140) − 1) | 0.260 |
| Range of the constants | 0.999 − 1.042 | −0.043 |

The root of the sum of their squares is 0.264 W/(m K).

A finite mesh misses the longest sound waves, and relaxation times treat collisions that keep the crystal momentum as if they resisted the flow. Both tend to make the value too low, and leaving out four-phonon scattering and defects makes it too high.

### The polymorph's values

At 300 K the mean is 1.1 ± 0.3 W/(m K). That bar is the mean's alone, and covers the mesh and the range of the third-order constants, but those constants weren't tested against DFT for F1. It doesn't cover the harmonic supercell's size, four-phonon scattering, the shift of frequencies with temperature or defects, which may matter more.

At 300 K F1 conducts 0.889, 1.05 and 1.39 W/(m K) along its conventional axes a, b and c. Half of its particle part comes from mean free paths under 12 nm, and grains of 30 nm would bring the mean down to 0.852 W/(m K).

With the force constants interpolated between the supercell's own wave vectors, F1 has imaginary modes down to 0.25i THz, which are left out of any sum that meets them. At q = (−1/13, 1/13, 1/13) in the conventional cell's reciprocal axes, interpolation gives 0.25i THz, and a supercell that holds that wave vector gives 0.38 THz. So that mode is an artefact of the interpolation. The potential has no spins, so magnetic order, its heat capacity and its coupling to the lattice are left out. In F1 42% of the rms force at 600 K isn't harmonic, so its values at that temperature and above are rough. No separate long-range electric term is added to the phonons, so the splitting of longitudinal from transverse optical modes is missing at Γ and rough near it. The values are for a perfect crystal, and assume that the phase survives at each temperature.



## Inelastic neutron scattering of polymorph F1

The phonons here are calculated in the learned interatomic potential that was used for the structure search.

A neutron that creates a phonon loses that phonon's energy, so the scattering at each momentum transfer Q maps the spectrum. For one mode of angular frequency ω and eigenvector e, the strength is |Σ b·exp(−Q·U·Q/2)·(Q·e)/√m|²·(n + 1)·ħ/(2ω). Σ runs over the primitive cell's N atoms, b is the natural element's coherent scattering length in pymatgen's table, U the atom's mean square displacement, m its mass and n the mode's occupation. The dynamical matrix is taken at Q with the atoms' positions in its phases, so e already holds the phase factor through which the atoms interfere. S(Q, E) is the sum of the strengths in an energy bin, averaged over the directions of Q, and divided by N and by the bin's width. Modes under 0.1 THz are left out.

Polymorph F1's values are those of ordering F1-1 (P1, 19 atoms) alone. It stands for 100% of the weight at 300 K, which is its own and that of any other orderings that weren't calculated and are assigned to it. It is periodic, so disorder among the sites isn't included.

### Polymorph F1

The phonons are the learned potential's, from a supercell of 3021 atoms. In each of 40 shells of Q, 0.25 1/Å thick, 100 vectors were drawn at random. The table gives S(Q, E) in thousandths of fm² per meV and atom, averaged over ranges of Q in 1/Å. Empty rows are skipped. Below the optical modes the scattering comes from few of the vectors, and is the least sure. Warming fills the low modes, but its thermal factor also weakens every one-phonon line, so the warm spectrum can lie under the cold one at high energies.

| Energy (meV) | 20 K, Q 0 to 2 | 20 K, Q 2 to 4 | 20 K, Q 4 to 6 | 20 K, Q 6 to 8 | 20 K, Q 8 to 10 | 300 K, Q 2 to 10 |
| --- | --- | --- | --- | --- | --- | --- |
| 0.0 to 2.6 | 1.7 | 11.4 | 26.4 | 108.8 | 56.3 | 261.2 |
| 2.6 to 5.2 | 7.2 | 58.4 | 174.1 | 277.7 | 418.9 | 699.3 |
| 5.2 to 7.8 | 5.7 | 43.7 | 132.8 | 204.3 | 300.3 | 366.4 |
| 7.8 to 10.4 | 6.0 | 47.0 | 130.2 | 217.6 | 319.3 | 279.4 |
| 10.4 to 13.0 | 5.5 | 41.2 | 114.8 | 179.2 | 255.6 | 186.2 |
| 13.0 to 15.5 | 5.3 | 35.2 | 92.4 | 150.9 | 222.4 | 134.6 |
| 15.5 to 18.1 | 5.5 | 33.9 | 85.5 | 147.6 | 217.9 | 117.0 |
| 18.1 to 20.7 | 3.9 | 27.6 | 73.7 | 139.0 | 185.2 | 91.1 |
| 20.7 to 23.3 | 3.8 | 20.1 | 60.8 | 107.0 | 148.9 | 68.3 |
| 23.3 to 25.9 | 3.0 | 20.2 | 53.4 | 92.2 | 126.5 | 54.2 |
| 25.9 to 28.5 | 1.7 | 10.2 | 30.9 | 55.0 | 74.3 | 31.1 |
| 28.5 to 31.1 | 2.1 | 14.1 | 37.7 | 64.5 | 92.3 | 36.2 |
| 31.1 to 33.7 | 0.9 | 5.8 | 15.5 | 23.2 | 40.8 | 13.9 |
| 33.7 to 36.3 | 1.6 | 10.9 | 27.0 | 45.2 | 61.8 | 23.9 |
| 36.3 to 38.9 | 1.7 | 10.2 | 24.5 | 46.5 | 66.4 | 22.7 |
| 38.9 to 41.4 | 1.0 | 6.5 | 15.7 | 29.0 | 39.2 | 13.9 |
| 41.4 to 44.0 | 1.3 | 6.7 | 17.2 | 28.7 | 44.6 | 13.8 |
| 44.0 to 46.6 | 1.3 | 7.2 | 19.1 | 33.9 | 48.6 | 15.7 |
| 46.6 to 49.2 | 0.4 | 2.1 | 4.9 | 9.5 | 12.5 | 3.8 |
| 49.2 to 51.8 | 0.8 | 3.9 | 11.2 | 18.3 | 27.5 | 8.3 |
| 51.8 to 54.4 | 0.9 | 4.7 | 12.5 | 21.5 | 32.6 | 9.3 |
| 54.4 to 57.0 | 0.9 | 4.4 | 12.0 | 21.4 | 28.5 | 8.4 |
| 57.0 to 59.6 | 0.5 | 3.5 | 10.2 | 15.0 | 22.8 | 7.2 |
| 59.6 to 62.2 | 0.0 | 0.1 | 0.3 | 0.6 | 0.7 | 0.2 |
| 62.2 to 64.8 | 0.6 | 3.3 | 8.6 | 14.7 | 22.4 | 6.5 |
| 64.8 to 67.3 | 0.2 | 1.3 | 3.1 | 7.0 | 8.6 | 2.7 |
| 67.3 to 69.9 | 0.2 | 2.0 | 5.4 | 8.9 | 13.6 | 4.1 |
| 69.9 to 72.5 | 0.5 | 2.4 | 8.5 | 13.6 | 21.9 | 6.3 |
| 75.1 to 77.7 | 0.0 | 0.3 | 1.0 | 1.0 | 1.7 | 0.6 |
| 77.7 to 80.3 | 0.3 | 1.7 | 6.2 | 9.3 | 16.7 | 4.7 |
| 80.3 to 82.9 | 0.1 | 1.4 | 3.5 | 6.1 | 9.0 | 2.8 |
| 82.9 to 85.5 | 0.2 | 1.5 | 4.2 | 7.2 | 10.8 | 3.4 |
| 85.5 to 88.1 | 0.3 | 2.4 | 6.1 | 11.1 | 16.1 | 5.1 |
| 88.1 to 90.7 | 0.4 | 1.7 | 9.9 | 14.9 | 17.0 | 5.1 |
| 93.2 to 95.8 | 0.4 | 2.1 | 8.4 | 14.0 | 17.9 | 5.9 |
| 95.8 to 98.4 | 0.4 | 2.1 | 6.8 | 12.4 | 16.8 | 5.2 |
| 98.4 to 101.0 | 0.4 | 6.2 | 17.9 | 28.1 | 47.3 | 13.1 |
| 101.0 to 103.6 | 0.0 | 0.4 | 0.6 | 1.6 | 2.1 | 0.5 |
| 103.6 to 106.2 | 0.2 | 2.4 | 5.0 | 10.7 | 12.9 | 4.2 |
| 106.2 to 108.8 | 0.1 | 1.0 | 2.0 | 4.1 | 5.3 | 1.6 |
| 108.8 to 111.4 | 0.1 | 1.4 | 2.7 | 5.1 | 7.3 | 2.1 |
| 111.4 to 114.0 | 0.0 | 0.0 | 0.0 | 0.2 | 0.1 | 0.0 |
| 114.0 to 116.6 | 0.9 | 3.5 | 7.7 | 16.0 | 21.6 | 6.1 |
| 116.6 to 119.1 | 0.2 | 0.9 | 1.9 | 4.3 | 6.5 | 1.7 |
| 126.9 to 129.5 | 0.6 | 3.0 | 8.3 | 15.6 | 19.9 | 5.4 |
| 129.5 to 132.1 | 0.5 | 1.6 | 4.3 | 7.5 | 10.6 | 3.2 |
| 132.1 to 134.7 | 0.2 | 0.8 | 2.2 | 3.9 | 5.6 | 1.7 |
| 137.3 to 139.9 | 0.2 | 1.5 | 2.0 | 4.7 | 5.8 | 2.0 |
| 139.9 to 142.5 | 0.1 | 0.7 | 1.0 | 3.2 | 2.9 | 1.1 |
| 142.5 to 145.0 | 0.0 | 0.1 | 0.1 | 0.3 | 0.4 | 0.1 |
| 145.0 to 147.6 | 0.1 | 0.5 | 0.9 | 2.8 | 2.9 | 0.9 |
| 147.6 to 150.2 | 0.1 | 0.9 | 1.3 | 3.2 | 3.1 | 1.2 |
| 150.2 to 152.8 | 0.0 | 0.4 | 0.6 | 1.3 | 1.9 | 0.6 |
| 165.8 to 168.4 | 0.1 | 0.7 | 1.2 | 2.4 | 4.3 | 1.1 |
| 168.4 to 170.9 | 0.3 | 4.1 | 7.0 | 12.6 | 20.2 | 5.6 |
| 191.7 to 194.3 | 0.1 | 0.9 | 1.3 | 2.2 | 4.0 | 1.2 |
| 194.3 to 196.8 | 0.3 | 4.1 | 6.2 | 12.1 | 22.1 | 6.1 |

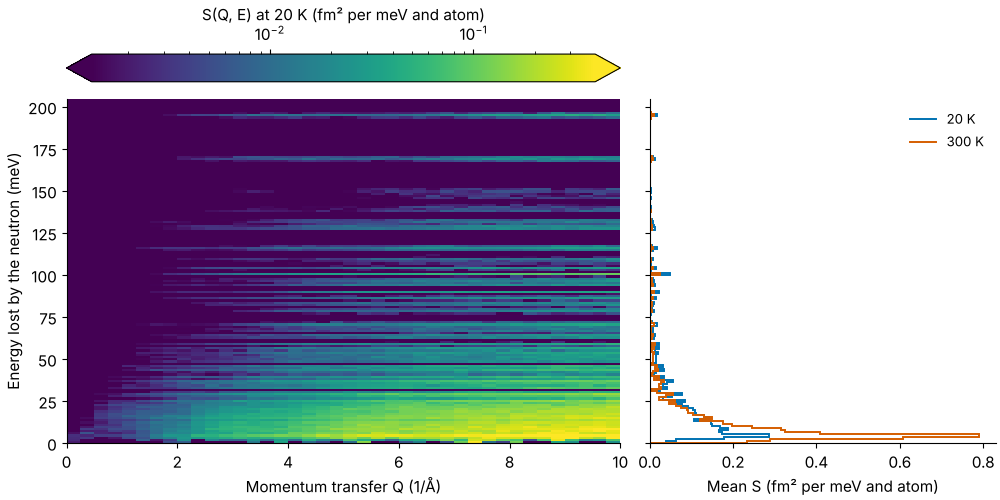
The coherent one-phonon scattering by a powder of F1 at 20 K (left, on a logarithmic scale), and its mean over Q from 2 to 10 1/Å at two temperatures (right). The speckle comes from sampling 100 vectors in each shell of Q.

These are the peaks of the mean spectrum at 20 K. A peak is a bin, 1.30 meV wide, that stands over three combined standard errors above the dip between it and any higher one. The search starts after the first bin that lies wholly above 0.1 THz, and at most the ten highest are listed.

| Energy (meV) | THz | S (fm² per meV and atom) | Standard error of S over ten batches of directions |
| --- | --- | --- | --- |
| 4.5 | 1.10 | 0.2863 | ±0.0085 |
| 8.4 | 2.04 | 0.1890 | ±0.0053 |
| 14.9 | 3.60 | 0.1433 | ±0.0025 |
| 25.3 | 6.11 | 0.0839 | ±0.0026 |
| 29.1 | 7.05 | 0.0786 | ±0.0012 |
| 33.0 | 7.98 | 0.0427 | ±0.0014 |
| 36.9 | 8.92 | 0.0556 | ±0.0013 |
| 39.5 | 9.55 | 0.0350 | ±0.0005 |
| 43.4 | 10.49 | 0.0340 | ±0.0009 |
| 100.4 | 24.27 | 0.0486 | ±0.0013 |

### Limits

As a test, six supercells were drawn from the harmonic phonons' own distribution of displacements, with zero-point motion. This is the rms force that the harmonic constants miss in them, as a share of the whole, at the first of 100, 300 and 600 K where it passes 40%. The test's supercell is smaller than the phonons', and has harmonic constants of its own. A large share need not shift an element's mean frequency much.

| T (K) | All atoms of F1 | N | O | P | V | Se | Yb |
| --- | --- | --- | --- | --- | --- | --- | --- |
| 600 | 42% | 27% | 46% | 33% | 41% | 46% | 40% |

The bars cover the sampling alone. Incoherent scattering, absorption, scattering by several phonons and the modes' widths are left out, as is which Q and E an instrument can reach. With the force constants interpolated between the supercell's own wave vectors, F1 has imaginary modes down to 0.25i THz, which are left out of any sum that meets them. At q = (−1/13, 1/13, 1/13) in the conventional cell's reciprocal axes, interpolation gives 0.25i THz, and a supercell that holds that wave vector gives 0.38 THz. So that mode is an artefact of the interpolation. In F1 42% of the rms force at 600 K isn't harmonic, so its values at that temperature and above are rough. No separate long-range electric term is added to the phonons, so the splitting of longitudinal from transverse optical modes is missing at Γ and rough near it. The potential has no spins, and magnetic scattering is left out.

## Powder patterns and thermal motion of polymorph F1

DFT here is VASP in r²SCAN+rVV10.

The phonons here are calculated in the learned interatomic potential that was used for the structure search.

A powder pattern is how a laboratory would recognise the phase. The lines' places follow from the cell by Bragg's law, λ = 2d sin θ, and their strengths from the structure factor F = Σ f·exp(−2π² g·U·g)·exp(2πi g·r), summed over the atoms. Here g is the reciprocal vector of length 1/d, r an atom's place, U its tensor of mean square displacements, and f its scattering strength. For X-rays f starts at the atomic number and falls with sin θ/λ, and for neutrons it's a fixed length, which doesn't grow with the atomic number. Both come from standard tables for neutral, natural atoms. The wavelength is set to λ = 1.5406 Å (copper Kα₁) throughout.

Polymorph F1's values are those of ordering F1-1 (P1, 19 atoms) alone. It stands for 100% of the weight at 300 K, which is its own and that of any other orderings that weren't calculated and are assigned to it. It is periodic, so disorder among the sites isn't included.

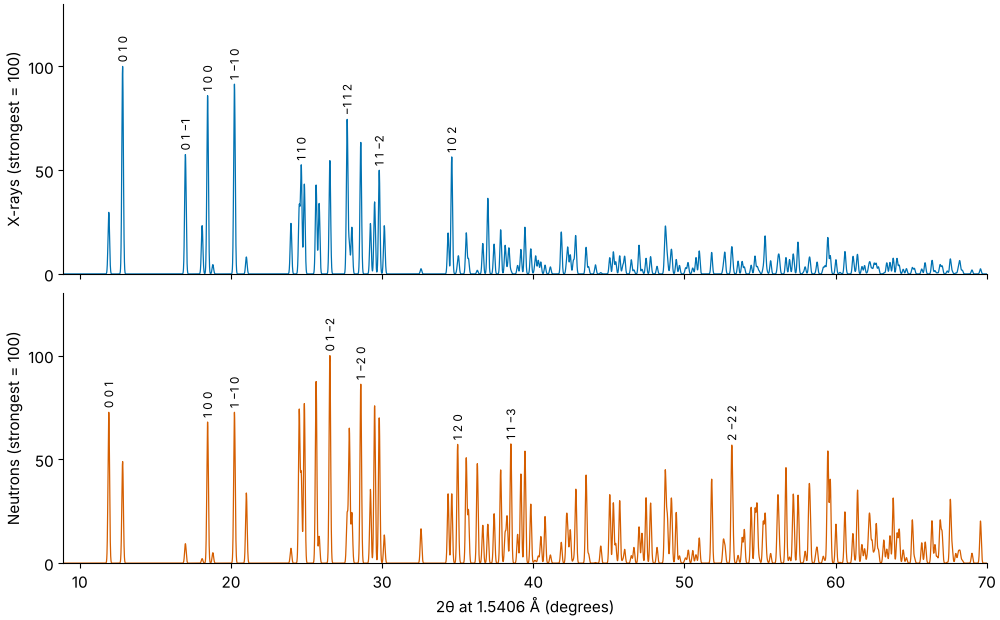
The calculated powder pattern of F1, for X-rays (top) and neutrons (bottom). Lines are given a full width of 0.12°, and some strong peaks are labelled, in the conventional cell of F1, by the reflection that adds the most at their top.

### Polymorph F1

DFT's static cell, in P1, has a = 5.088, b = 6.992 and c = 7.732 Å, with α = 90.0°, β = 107.0° and γ = 100.9°. The thermal strain comes from the learned potential's phonons in twelve strained cells. To first order it is the elastic compliance times Σ E·γ/V, where E is a mode's energy with its zero-point part, γ its Grüneisen tensor and V the volume. At 300 K that gives 0.74%, 0.72% and 0.41% along a, b and c. The cell then has a = 5.126, b = 7.042 and c = 7.764 Å, with α = 90.1°, β = 106.8° and γ = 101.3°, which is 1.9% larger in volume. The fractional coordinates are left as DFT's.

#### Thermal motion

An atom of mass m has U = Σ E·e·e*/(m·ω²), averaged over the mesh's wave vectors and summed over the branches, where E is a mode's energy with its zero-point part and e the atom's part of its eigenvector. These come from the learned potential's harmonic phonons, on a mesh of 12×8×8. A finite mesh misses a little of the longest waves' motion. At 300 K the distinct sites have the following, in Å², with B = 8π²U for the mean.

| Element and Wyckoff letter | x | y | z | Least U | Middle | Greatest | Mean U | B |
| --- | --- | --- | --- | --- | --- | --- | --- | --- |
| N a | 0.4405 | 0.7518 | 0.1511 | 0.0118 | 0.0153 | 0.0179 | 0.0150 | 1.18 |
| O a | 0.7478 | 0.0419 | 0.6274 | 0.0094 | 0.0198 | 0.0227 | 0.0173 | 1.37 |
| O a | 0.6505 | 0.5464 | 0.8336 | 0.0095 | 0.0156 | 0.0411 | 0.0221 | 1.74 |
| O a | 0.2793 | 0.6467 | 0.0204 | 0.0132 | 0.0240 | 0.0367 | 0.0246 | 1.94 |
| O a | 0.0782 | 0.7996 | 0.6023 | 0.0165 | 0.0297 | 0.0329 | 0.0263 | 2.08 |
| O a | 0.9532 | 0.4012 | 0.2589 | 0.0124 | 0.0207 | 0.0243 | 0.0191 | 1.51 |
| O a | 0.9761 | 0.0604 | 0.3443 | 0.0081 | 0.0149 | 0.0398 | 0.0209 | 1.65 |
| O a | 0.3972 | 0.2784 | 0.2844 | 0.0083 | 0.0182 | 0.0194 | 0.0153 | 1.21 |
| O a | 0.5397 | 0.6697 | 0.5073 | 0.0090 | 0.0173 | 0.0242 | 0.0169 | 1.33 |
| O a | 0.2739 | 0.3353 | 0.5637 | 0.0089 | 0.0111 | 0.0263 | 0.0155 | 1.22 |
| O a | 0.6069 | 0.1115 | 0.9236 | 0.0114 | 0.0190 | 0.0417 | 0.0240 | 1.90 |
| O a | 0.1053 | 0.2550 | 0.9044 | 0.0107 | 0.0243 | 0.0380 | 0.0243 | 1.92 |
| O a | 0.6877 | 0.7087 | 0.2195 | 0.0112 | 0.0159 | 0.0174 | 0.0149 | 1.17 |
| O a | 0.3858 | 0.8880 | 0.2242 | 0.0124 | 0.0274 | 0.0296 | 0.0232 | 1.83 |
| P a | 0.1449 | 0.2692 | 0.3514 | 0.0074 | 0.0091 | 0.0148 | 0.0105 | 0.83 |
| V a | 0.8190 | 0.8769 | 0.4797 | 0.0087 | 0.0097 | 0.0168 | 0.0117 | 0.93 |
| Se a | 0.8769 | 0.0449 | 0.8750 | 0.0099 | 0.0169 | 0.0199 | 0.0155 | 1.23 |
| Se a | 0.6312 | 0.4729 | 0.6270 | 0.0103 | 0.0115 | 0.0180 | 0.0133 | 1.05 |
| Yb a | 0.5464 | 0.3788 | 0.0555 | 0.0079 | 0.0100 | 0.0158 | 0.0112 | 0.89 |

| T (K) | Mean U of N | Mean U of O | Mean U of P | Mean U of V | Mean U of Se | Mean U of Yb |
| --- | --- | --- | --- | --- | --- | --- |
| 0 | 0.0032 | 0.0045 | 0.0019 | 0.0019 | 0.0019 | 0.0012 |
| 100 | 0.0061 | 0.0082 | 0.0041 | 0.0044 | 0.0052 | 0.0039 |
| 200 | 0.0105 | 0.0141 | 0.0072 | 0.0080 | 0.0097 | 0.0076 |
| 300 | 0.0150 | 0.0203 | 0.0105 | 0.0117 | 0.0144 | 0.0112 |
| 400 | 0.0196 | 0.0267 | 0.0137 | 0.0155 | 0.0191 | 0.0149 |
| 600 | 0.0290 | 0.0396 | 0.0204 | 0.0231 | 0.0286 | 0.0224 |
| 900 | 0.0431 | 0.0590 | 0.0304 | 0.0345 | 0.0428 | 0.0335 |

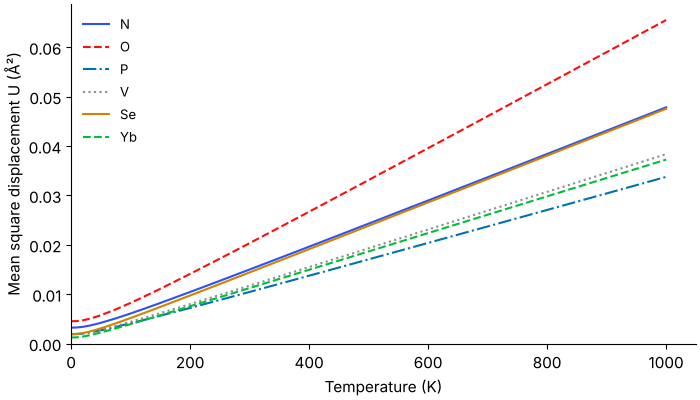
The harmonic mean square displacement along one direction in F1, averaged over directions and over each element's atoms. What remains at 0 K is zero-point motion.

#### The strongest X-ray line, worked through

For 0 1 0, d = 6.8924 Å, so 2θ = 12.83° and sin θ/λ = 0.0725 per Å. Each element's sum is over its atoms in the calculated cell of 19, and holds their phases and thermal factors.

| Element | f (electrons) | Sum, real part | Imaginary part |
| --- | --- | --- | --- |
| N | 6.55 | 0.011 | −0.994 |
| O | 7.59 | −0.105 | 0.173 |
| P | 13.92 | −0.120 | 0.989 |
| V | 21.48 | 0.713 | −0.695 |
| Se | 32.56 | −0.026 | 0.445 |
| Yb | 67.58 | −0.720 | 0.686 |

Adding f times each sum gives |F| = 65.6 electrons. The line's strength is |F|² times the number of equivalent reflections, 2, times the Lorentz and polarisation factor (1 + cos²2θ)/(sin²θ·cos θ) = 157.2. Neutrons have the same form without the factor 1 + cos²2θ.

#### Lines

From 2θ = 3.1° to 70°, 208 distinct reflections reach 1% of the strongest for X-rays or for neutrons. These are the 150 strongest. Reflections that overlap are listed apart.

| h k l | d (Å) | 2θ (°) | Equivalents | X-ray F (electrons) | X-ray strength (strongest = 100) | Neutron F (fm) | Neutron strength (strongest = 100) |
| --- | --- | --- | --- | --- | --- | --- | --- |
| 0 0 1 | 7.4190 | 11.92 | 2 | 33.2 | 29.7 | 15.8 | 72.7 |
| 0 1 0 | 6.8924 | 12.83 | 2 | 65.6 | 100.0 | 13.9 | 49.0 |
| 0 1 −1 | 5.2152 | 16.99 | 2 | 66.3 | 57.6 | 8.0 | 9.4 |
| 0 1 1 | 4.8988 | 18.09 | 2 | 44.9 | 23.3 | 4.1 | 2.2 |
| 1 0 0 | 4.8034 | 18.46 | 2 | 88.1 | 85.9 | 23.5 | 68.0 |
| 1 −1 0 | 4.3858 | 20.23 | 2 | 100.0 | 91.4 | 26.5 | 72.7 |
| −1 1 1 | 4.2232 | 21.02 | 2 | 31.1 | 8.2 | 18.8 | 33.8 |
| 0 0 2 | 3.7095 | 23.97 | 2 | 61.5 | 24.4 | 9.8 | 7.2 |
| 1 1 −1 | 3.6280 | 24.52 | 2 | 72.0 | 31.7 | 32.0 | 72.9 |
| 1 1 0 | 3.6085 | 24.65 | 2 | 92.2 | 51.5 | 24.3 | 41.6 |
| 1 0 1 | 3.5795 | 24.85 | 2 | 85.2 | 43.3 | 33.3 | 76.8 |
| 1 0 −2 | 3.4724 | 25.63 | 2 | 87.6 | 42.8 | 36.6 | 87.5 |
| 0 2 0 | 3.4462 | 25.83 | 2 | 74.4 | 30.4 | 10.7 | 7.4 |
| 0 1 −2 | 3.3554 | 26.54 | 2 | 102.6 | 54.6 | 40.5 | 100.0 |
| −1 1 2 | 3.2193 | 27.69 | 2 | 125.1 | 74.3 | 20.3 | 23.3 |
| 0 2 −1 | 3.2031 | 27.83 | 2 | 55.5 | 14.4 | 34.0 | 64.5 |
| 0 1 2 | 3.1842 | 28.00 | 2 | 69.6 | 22.5 | 20.9 | 24.1 |
| 1 −2 0 | 3.1199 | 28.59 | 2 | 119.6 | 63.4 | 40.3 | 86.2 |
| 0 2 1 | 3.0532 | 29.23 | 2 | 75.8 | 24.3 | 26.4 | 35.5 |
| −1 2 1 | 3.0252 | 29.50 | 2 | 91.6 | 34.7 | 39.0 | 75.8 |
| 1 1 −2 | 2.9949 | 29.81 | 2 | 111.1 | 50.0 | 37.8 | 70.0 |
| 1 1 1 | 2.9623 | 30.14 | 2 | 76.6 | 23.2 | 16.8 | 13.6 |
| 1 −2 1 | 2.7468 | 32.57 | 2 | 27.5 | 2.5 | 20.0 | 16.6 |
| 0 2 −2 | 2.6076 | 34.36 | 2 | 81.4 | 19.7 | 29.8 | 33.4 |
| 1 2 −1 | 2.5900 | 34.61 | 2 | 87.6 | 22.5 | 16.1 | 9.7 |
| 1 0 2 | 2.5898 | 34.61 | 2 | 107.4 | 33.8 | 25.3 | 23.7 |
| 1 2 0 | 2.5620 | 35.00 | 2 | 14.7 | 0.6 | 37.3 | 50.6 |
| 1 −1 2 | 2.5579 | 35.05 | 2 | 52.4 | 7.8 | 13.4 | 6.5 |
| −2 1 1 | 2.5226 | 35.56 | 2 | 51.7 | 7.4 | 30.4 | 32.6 |
| 1 0 −3 | 2.5219 | 35.57 | 2 | 67.0 | 12.4 | 22.6 | 18.0 |
| 2 0 −1 | 2.5121 | 35.71 | 2 | 51.0 | 7.1 | 26.8 | 25.1 |
| 0 0 3 | 2.4730 | 36.30 | 2 | 25.9 | 1.8 | 37.6 | 48.0 |
| 0 2 2 | 2.4494 | 36.66 | 2 | 75.3 | 14.7 | 23.4 | 18.2 |
| 2 −1 0 | 2.4281 | 36.99 | 2 | 119.9 | 36.5 | 23.9 | 18.7 |
| −1 1 3 | 2.4026 | 37.40 | 2 | 57.9 | 8.3 | 17.3 | 9.6 |
| 2 0 0 | 2.4017 | 37.41 | 2 | 50.1 | 6.2 | 21.2 | 14.5 |
| 0 1 −3 | 2.3755 | 37.84 | 2 | 94.0 | 21.3 | 37.8 | 45.0 |
| 2 0 −2 | 2.3578 | 38.14 | 2 | 76.0 | 13.7 | 21.3 | 14.1 |
| −2 1 2 | 2.3503 | 38.26 | 2 | 30.5 | 2.2 | 26.7 | 22.0 |
| 1 2 −2 | 2.3431 | 38.39 | 2 | 72.9 | 12.4 | 9.2 | 2.6 |
| 1 1 −3 | 2.3355 | 38.52 | 2 | 25.7 | 1.5 | 43.4 | 57.4 |
| 1 1 2 | 2.3097 | 38.96 | 2 | 42.6 | 4.1 | 21.5 | 13.9 |
| 0 3 0 | 2.2975 | 39.18 | 2 | 72.7 | 11.8 | 38.1 | 42.9 |
| 0 1 3 | 2.2827 | 39.44 | 2 | 70.9 | 11.1 | 15.0 | 6.6 |
| 1 2 1 | 2.2824 | 39.45 | 2 | 72.3 | 11.5 | 40.3 | 47.4 |
| 1 −3 0 | 2.2612 | 39.83 | 2 | 75.0 | 12.1 | 31.5 | 28.4 |
| 1 −2 2 | 2.2435 | 40.16 | 2 | 61.8 | 8.1 | 4.9 | 0.7 |
| 0 3 −1 | 2.2346 | 40.33 | 2 | 55.8 | 6.5 | 11.0 | 3.4 |
| 2 1 −1 | 2.2257 | 40.50 | 2 | 52.6 | 5.7 | 21.5 | 12.8 |
| −1 3 1 | 2.2110 | 40.78 | 2 | 45.6 | 4.2 | 28.6 | 22.5 |
| 0 3 1 | 2.1568 | 41.85 | 2 | 102.4 | 20.2 | 19.5 | 10.0 |
| 2 −1 1 | 2.1398 | 42.20 | 2 | 47.7 | 4.3 | 27.8 | 20.1 |
| 2 1 0 | 2.1358 | 42.28 | 2 | 78.7 | 11.7 | 21.5 | 12.0 |
| 2 1 −2 | 2.1279 | 42.45 | 2 | 70.1 | 9.2 | 25.0 | 16.0 |
| 1 −3 1 | 2.1179 | 42.66 | 2 | 58.5 | 6.3 | 7.8 | 1.6 |
| −2 2 2 | 2.1116 | 42.79 | 2 | 80.0 | 11.7 | 20.4 | 10.5 |
| 2 0 1 | 2.1100 | 42.82 | 2 | 64.7 | 7.7 | 32.5 | 26.7 |
| −1 2 3 | 2.0791 | 43.49 | 2 | 85.1 | 12.8 | 41.6 | 42.4 |
| −2 1 3 | 2.0360 | 44.46 | 2 | 19.3 | 0.6 | 18.7 | 8.2 |
| 0 3 −2 | 2.0104 | 45.06 | 2 | 69.2 | 7.8 | 37.8 | 33.0 |
| −1 3 2 | 2.0005 | 45.30 | 2 | 81.1 | 10.6 | 35.6 | 29.0 |
| 1 2 −3 | 1.9939 | 45.45 | 2 | 60.2 | 5.8 | 20.2 | 9.2 |
| 2 −2 1 | 1.9830 | 45.72 | 2 | 74.4 | 8.7 | 36.5 | 30.1 |
| 1 −1 3 | 1.9697 | 46.04 | 2 | 73.2 | 8.3 | 17.2 | 6.6 |
| 0 2 3 | 1.9521 | 46.48 | 2 | 67.0 | 6.8 | 12.8 | 3.6 |
| 1 3 −1 | 1.9452 | 46.66 | 2 | 35.6 | 1.9 | 18.7 | 7.6 |
| 1 0 −4 | 1.9321 | 46.99 | 2 | 64.8 | 6.2 | 15.2 | 4.9 |
| 1 2 2 | 1.9320 | 46.99 | 2 | 71.5 | 7.6 | 24.2 | 12.5 |
| 1 3 0 | 1.9245 | 47.19 | 2 | 39.0 | 2.2 | 26.0 | 14.4 |
| 2 1 1 | 1.9142 | 47.46 | 2 | 72.1 | 7.5 | 38.6 | 31.5 |
| 2 1 −3 | 1.9029 | 47.76 | 2 | 74.7 | 8.0 | 36.3 | 27.5 |
| −2 3 1 | 1.8870 | 48.19 | 2 | 51.1 | 3.7 | 19.2 | 7.6 |
| 1 −3 2 | 1.8679 | 48.71 | 2 | 80.9 | 9.0 | 30.3 | 18.5 |
| −2 2 3 | 1.8668 | 48.74 | 2 | 72.3 | 7.1 | 29.3 | 17.3 |
| 2 2 −1 | 1.8654 | 48.78 | 2 | 82.1 | 9.2 | 23.3 | 10.9 |
| 2 −3 0 | 1.8621 | 48.87 | 2 | 73.0 | 7.2 | 31.9 | 20.5 |
| 0 0 4 | 1.8548 | 49.08 | 2 | 61.7 | 5.1 | 27.3 | 14.9 |
| 1 1 −4 | 1.8521 | 49.15 | 2 | 85.4 | 9.8 | 35.4 | 25.0 |
| 1 3 −2 | 1.8415 | 49.46 | 2 | 72.6 | 7.0 | 35.2 | 24.4 |
| 2 2 −2 | 1.8140 | 50.26 | 2 | 39.9 | 2.0 | 17.3 | 5.7 |
| 2 2 0 | 1.8043 | 50.55 | 2 | 47.6 | 2.8 | 17.9 | 6.1 |
| −2 3 2 | 1.7971 | 50.76 | 2 | 79.6 | 7.9 | 14.7 | 4.1 |
| 1 3 1 | 1.7901 | 50.97 | 2 | 81.4 | 8.2 | 19.9 | 7.4 |
| 0 1 4 | 1.7635 | 51.80 | 2 | 93.2 | 10.3 | 47.1 | 40.5 |
| 1 −4 0 | 1.7394 | 52.57 | 2 | 51.4 | 3.0 | 24.1 | 10.3 |
| 2 0 −4 | 1.7362 | 52.68 | 2 | 72.5 | 6.0 | 19.7 | 6.9 |
| 2 −2 2 | 1.7227 | 53.12 | 2 | 95.0 | 10.1 | 50.3 | 44.3 |
| −2 1 4 | 1.7206 | 53.19 | 2 | 62.5 | 4.4 | 32.4 | 18.3 |
| −1 4 1 | 1.7100 | 53.55 | 2 | 74.8 | 6.2 | 14.7 | 3.7 |
| 0 4 −1 | 1.7021 | 53.82 | 2 | 69.1 | 5.2 | 26.4 | 12.0 |
| −1 2 4 | 1.6979 | 53.96 | 2 | 55.2 | 3.3 | 30.6 | 16.0 |
| −3 1 2 | 1.6849 | 54.41 | 2 | 62.8 | 4.2 | 39.9 | 26.9 |
| 0 2 −4 | 1.6777 | 54.66 | 2 | 85.2 | 7.6 | 30.9 | 16.0 |
| 1 −4 1 | 1.6773 | 54.68 | 2 | 29.6 | 0.9 | 23.4 | 9.1 |
| 2 2 −3 | 1.6742 | 54.79 | 2 | 35.0 | 1.3 | 35.1 | 20.5 |
| 1 2 −4 | 1.6730 | 54.83 | 2 | 48.7 | 2.5 | 24.0 | 9.6 |
| 1 3 −3 | 1.6624 | 55.21 | 2 | 48.2 | 2.4 | 34.0 | 19.0 |
| 2 2 1 | 1.6590 | 55.33 | 2 | 93.2 | 8.9 | 23.1 | 8.8 |
| 3 0 −2 | 1.6586 | 55.35 | 2 | 82.2 | 6.9 | 28.9 | 13.7 |
| 2 1 −4 | 1.6489 | 55.70 | 2 | 79.5 | 6.4 | 16.9 | 4.7 |
| −3 2 1 | 1.6367 | 56.15 | 2 | 40.6 | 1.6 | 33.1 | 17.6 |
| 3 −1 0 | 1.6354 | 56.20 | 2 | 75.4 | 5.6 | 33.4 | 17.9 |
| −2 3 3 | 1.6336 | 56.27 | 2 | 67.6 | 4.5 | 20.3 | 6.6 |
| 1 2 3 | 1.6218 | 56.71 | 2 | 90.2 | 7.9 | 54.0 | 46.0 |
| −3 2 2 | 1.6156 | 56.95 | 2 | 84.9 | 6.9 | 13.7 | 2.9 |
| −2 2 4 | 1.6097 | 57.18 | 2 | 88.1 | 7.4 | 39.2 | 23.9 |
| 1 −3 3 | 1.6082 | 57.24 | 2 | 61.5 | 3.6 | 30.5 | 14.5 |
| 0 4 −2 | 1.6016 | 57.50 | 2 | 96.9 | 8.8 | 35.7 | 19.7 |
| 1 3 2 | 1.6003 | 57.55 | 2 | 56.2 | 3.0 | 29.2 | 13.1 |
| −3 1 3 | 1.5892 | 57.99 | 2 | 60.4 | 3.4 | 19.4 | 5.7 |
| 1 −1 4 | 1.5831 | 58.23 | 2 | 69.1 | 4.4 | 42.3 | 27.1 |
| 3 −2 0 | 1.5814 | 58.30 | 2 | 75.2 | 5.2 | 32.4 | 15.8 |
| 1 0 4 | 1.5808 | 58.33 | 2 | 29.8 | 0.8 | 21.8 | 7.2 |
| −2 4 1 | 1.5697 | 58.78 | 2 | 79.0 | 5.6 | 21.2 | 6.7 |
| 3 1 −1 | 1.5533 | 59.46 | 2 | 82.9 | 6.0 | 38.1 | 21.3 |
| 1 0 −5 | 1.5526 | 59.49 | 2 | 89.9 | 7.0 | 29.5 | 12.8 |
| 2 3 −1 | 1.5523 | 59.50 | 2 | 80.0 | 5.6 | 40.1 | 23.6 |
| 1 −4 2 | 1.5492 | 59.63 | 2 | 60.6 | 3.2 | 32.7 | 15.6 |
| 3 1 −2 | 1.5488 | 59.65 | 2 | 80.1 | 5.5 | 41.1 | 24.7 |
| 1 4 −1 | 1.5401 | 60.02 | 2 | 89.8 | 6.9 | 36.0 | 18.8 |
| 2 3 −2 | 1.5267 | 60.60 | 2 | 83.6 | 5.8 | 32.2 | 14.8 |
| −3 2 3 | 1.5264 | 60.62 | 2 | 53.8 | 2.4 | 22.3 | 7.1 |
| −1 1 5 | 1.5149 | 61.13 | 2 | 34.0 | 0.9 | 20.1 | 5.7 |
| 1 −2 4 | 1.5076 | 61.45 | 2 | 97.7 | 7.7 | 49.1 | 33.6 |
| 2 2 −4 | 1.4975 | 61.92 | 2 | 71.0 | 4.0 | 22.4 | 6.9 |
| 1 4 −2 | 1.4911 | 62.21 | 2 | 48.2 | 1.8 | 32.1 | 14.1 |
| 0 3 −4 | 1.4895 | 62.28 | 2 | 75.8 | 4.5 | 33.3 | 15.1 |
| 2 −4 1 | 1.4868 | 62.41 | 2 | 57.1 | 2.6 | 27.5 | 10.3 |
| −3 3 2 | 1.4808 | 62.69 | 2 | 18.0 | 0.3 | 30.9 | 12.9 |
| 3 0 1 | 1.4779 | 62.83 | 2 | 66.2 | 3.4 | 21.5 | 6.3 |
| 3 −2 1 | 1.4701 | 63.20 | 2 | 16.4 | 0.2 | 22.0 | 6.5 |
| 1 3 −4 | 1.4663 | 63.38 | 2 | 84.3 | 5.4 | 22.5 | 6.8 |
| 3 −3 0 | 1.4619 | 63.59 | 2 | 86.0 | 5.5 | 31.5 | 13.2 |
| −2 1 5 | 1.4576 | 63.80 | 2 | 91.8 | 6.3 | 44.5 | 26.1 |
| 1 4 1 | 1.4521 | 64.08 | 2 | 64.3 | 3.1 | 27.7 | 10.1 |
| −3 1 4 | 1.4495 | 64.20 | 2 | 73.0 | 3.9 | 30.8 | 12.4 |
| 2 3 −3 | 1.4442 | 64.47 | 2 | 55.7 | 2.3 | 22.1 | 6.4 |
| 0 1 5 | 1.4322 | 65.07 | 2 | 65.7 | 3.1 | 40.2 | 20.8 |
| 2 3 1 | 1.4201 | 65.70 | 2 | 43.7 | 1.3 | 25.9 | 8.5 |
| −1 2 5 | 1.4160 | 65.91 | 2 | 85.7 | 5.1 | 24.6 | 7.6 |
| −2 4 3 | 1.4077 | 66.35 | 2 | 43.7 | 1.3 | 22.4 | 6.3 |
| 1 3 3 | 1.4069 | 66.39 | 2 | 85.4 | 5.0 | 30.4 | 11.5 |
| 1 −5 0 | 1.4036 | 66.57 | 2 | 48.2 | 1.6 | 26.7 | 8.9 |
| 3 2 −2 | 1.3971 | 66.92 | 2 | 63.4 | 2.7 | 35.0 | 15.2 |
| 0 2 −5 | 1.3950 | 67.04 | 2 | 56.3 | 2.1 | 32.1 | 12.7 |
| −2 2 5 | 1.3850 | 67.58 | 2 | 75.8 | 3.8 | 38.2 | 17.7 |
| −1 5 1 | 1.3848 | 67.59 | 2 | 72.5 | 3.5 | 32.5 | 12.8 |
| 1 −3 4 | 1.3828 | 67.71 | 2 | 43.2 | 1.2 | 24.5 | 7.3 |
| 3 2 −3 | 1.3500 | 69.58 | 2 | 62.6 | 2.4 | 31.3 | 11.4 |
| 3 2 0 | 1.3500 | 69.58 | 2 | 9.0 | 0.0 | 27.5 | 8.9 |

### Limits

As a test, six supercells were drawn from the harmonic phonons' own distribution of displacements, with zero-point motion. This is the rms force that the harmonic constants miss in them, as a share of the whole, at the first of 100, 300 and 600 K where it passes 40%. The test's supercell is smaller than the phonons', and has harmonic constants of its own. A large share need not shift an element's mean frequency much.

| T (K) | All atoms of F1 | N | O | P | V | Se | Yb |
| --- | --- | --- | --- | --- | --- | --- | --- |
| 600 | 42% | 27% | 46% | 33% | 41% | 46% | 40% |

Texture, absorption, anomalous scattering and diffuse scattering are left out. Each ordering is periodic, so lines that come only from its order would be weaker, broader or absent in a disordered sample. The neutron pattern is the nuclei's alone, with no magnetic lines. With the force constants interpolated between the supercell's own wave vectors, F1 has imaginary modes down to 0.25i THz, which are left out of any sum that meets them. At q = (−1/13, 1/13, 1/13) in the conventional cell's reciprocal axes, interpolation gives 0.25i THz, and a supercell that holds that wave vector gives 0.38 THz. So that mode is an artefact of the interpolation. In F1 42% of the rms force at 600 K isn't harmonic, so its values at that temperature and above are rough. No separate long-range electric term is added to the phonons, so the splitting of longitudinal from transverse optical modes is missing at Γ and rough near it.

DFT did not finish relaxing F1, so its peaks' angles, and their shifts in the learned potential's cell, are for a cell that isn't at DFT's minimum.

## Local structure and the atoms' vibrations of polymorph F1

The phonons here are calculated in the learned interatomic potential that was used for the structure search.

Total scattering and X-ray absorption fine structure see distances between atoms, blurred by vibration. Neighbours tend to move together, so the blur is less than their separate motions would give. For two atoms joined by the unit vector d, the mean square relative displacement is σ² = d·U₁·d + d·U₂·d − 2⟨(d·u₁)(d·u₂)⟩, where U is an atom's own mean square displacement and the last term is summed over all the phonons with their phases.

Polymorph F1's values are those of ordering F1-1 (P1, 19 atoms) alone. It stands for 100% of the weight at 300 K, which is its own and that of any other orderings that weren't calculated and are assigned to it. It is periodic, so disorder among the sites isn't included.

### Polymorph F1

The phonons are the learned potential's, from a supercell of 3021 atoms and a mesh of 12×8×8 wave vectors. Distances are those of its static structure, with no thermal expansion.

#### Near contacts

Each row is a set of contacts that symmetry makes equal, in the first shell of its two elements. Two elements are listed if their shortest distance is within 1.25 times the larger of their nearest-neighbour distances. A shell ends at the widest gap in their distances that begins within 1.35 times the shortest. σ² is in Å². The last column is the share of the two atoms' separate motion at 300 K that their moving together removes.

| Pair | Length (Å) | In the primitive cell | σ² at 20 K | σ² at 100 K | σ² at 200 K | σ² at 300 K | σ² at 450 K | σ² at 600 K | Correlation |
| --- | --- | --- | --- | --- | --- | --- | --- | --- | --- |
| N–O | 1.224 | 1 | 0.0016 | 0.0016 | 0.0016 | 0.0016 | 0.0017 | 0.0018 | 94% |
| N–O | 1.231 | 1 | 0.0016 | 0.0016 | 0.0016 | 0.0016 | 0.0017 | 0.0018 | 94% |
| N–O | 1.302 | 1 | 0.0020 | 0.0020 | 0.0020 | 0.0021 | 0.0022 | 0.0024 | 94% |
| P–O | 1.497 | 1 | 0.0014 | 0.0014 | 0.0014 | 0.0014 | 0.0015 | 0.0016 | 95% |
| P–O | 1.505 | 1 | 0.0014 | 0.0014 | 0.0014 | 0.0015 | 0.0015 | 0.0017 | 93% |
| P–O | 1.530 | 1 | 0.0015 | 0.0016 | 0.0016 | 0.0016 | 0.0017 | 0.0019 | 91% |
| P–O | 1.612 | 1 | 0.0019 | 0.0019 | 0.0019 | 0.0020 | 0.0023 | 0.0026 | 90% |
| V–O | 1.577 | 1 | 0.0014 | 0.0014 | 0.0014 | 0.0014 | 0.0015 | 0.0016 | 96% |
| V–O | 1.771 | 1 | 0.0020 | 0.0020 | 0.0021 | 0.0023 | 0.0027 | 0.0032 | 90% |
| V–O | 1.875 | 1 | 0.0022 | 0.0022 | 0.0024 | 0.0028 | 0.0035 | 0.0043 | 86% |
| V–O | 1.902 | 1 | 0.0025 | 0.0026 | 0.0028 | 0.0033 | 0.0042 | 0.0052 | 83% |
| Se–O | 1.638 | 1 | 0.0014 | 0.0014 | 0.0014 | 0.0015 | 0.0016 | 0.0019 | 94% |
| Se–O | 1.646 | 1 | 0.0014 | 0.0014 | 0.0015 | 0.0015 | 0.0017 | 0.0019 | 96% |
| Se–O | 1.655 | 1 | 0.0015 | 0.0015 | 0.0015 | 0.0016 | 0.0017 | 0.0020 | 95% |
| Se–O | 1.704 | 1 | 0.0017 | 0.0018 | 0.0018 | 0.0020 | 0.0023 | 0.0027 | 93% |
| Se–O | 1.784 | 1 | 0.0020 | 0.0020 | 0.0021 | 0.0023 | 0.0028 | 0.0034 | 91% |
| Se–O | 1.828 | 1 | 0.0024 | 0.0025 | 0.0028 | 0.0032 | 0.0041 | 0.0051 | 88% |
| Yb–O | 2.166 | 1 | 0.0023 | 0.0024 | 0.0029 | 0.0037 | 0.0049 | 0.0062 | 85% |
| Yb–O | 2.186 | 1 | 0.0023 | 0.0025 | 0.0031 | 0.0038 | 0.0052 | 0.0066 | 79% |
| Yb–O | 2.209 | 1 | 0.0025 | 0.0028 | 0.0035 | 0.0045 | 0.0061 | 0.0079 | 80% |
| Yb–O | 2.212 | 1 | 0.0026 | 0.0028 | 0.0034 | 0.0043 | 0.0058 | 0.0074 | 80% |
| Yb–O | 2.248 | 1 | 0.0029 | 0.0032 | 0.0041 | 0.0054 | 0.0074 | 0.0095 | 81% |
| Yb–O | 2.493 | 1 | 0.0050 | 0.0060 | 0.0092 | 0.0128 | 0.0186 | 0.0244 | 69% |
| Yb–O | 2.499 | 1 | 0.0043 | 0.0055 | 0.0083 | 0.0115 | 0.0166 | 0.0218 | 51% |

Where a shell is narrow, a measurement sees its thermal σ² and the static variance of its lengths added together. By kind, and split at any gap of over 0.2 Å, these are:

| Pair | Contacts in the primitive cell | Mean length (Å) | Static variance (Å²) | Thermal σ² at 20 K (Å²) | At 300 K | Range of lengths (Å) | Range of σ² at 300 K |
| --- | --- | --- | --- | --- | --- | --- | --- |
| N–O | 3 | 1.252 | 0.0012 | 0.0017 | 0.0018 | 1.224 to 1.302 | 0.0016 to 0.0021 |
| P–O | 4 | 1.536 | 0.0021 | 0.0016 | 0.0016 | 1.497 to 1.612 | 0.0014 to 0.0020 |
| V–O | 4 | 1.781 | 0.0163 | 0.0020 | 0.0024 | 1.577 to 1.902 | 0.0014 to 0.0033 |
| Se–O | 6 | 1.709 | 0.0053 | 0.0018 | 0.0020 | 1.638 to 1.828 | 0.0015 to 0.0032 |
| Yb–O from 2.17 Å | 5 | 2.204 | 0.0008 | 0.0025 | 0.0043 | 2.166 to 2.248 | 0.0037 to 0.0054 |
| Yb–O from 2.49 Å | 2 | 2.496 | 0.0000 | 0.0046 | 0.0122 | 2.493 to 2.499 | 0.0115 to 0.0128 |

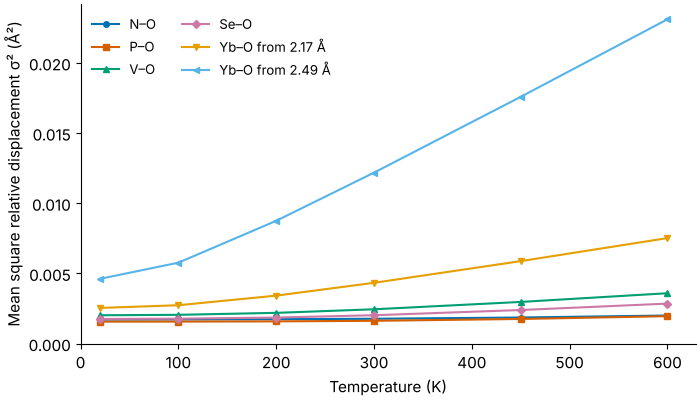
The mean σ² of each kind of near contact in F1. A stiff bond has a small value that rises slowly.

#### Pair distribution

Every pair within 13.5 Å adds a Gaussian of variance σ² at its distance. With ρᵢⱼ(r) the pairs of two elements per Å and per atom, each counted from both of its atoms, ρ the atoms per Å³ and w an element's weight, G(r) = Σ wᵢ·wⱼ·ρᵢⱼ(r)/(⟨w⟩²·r) − 4πr·ρ. Here ρ = 1/13.771. For X-rays w is taken as the atomic number, and for neutrons it is the natural element's scattering length in pymatgen's table. That length is negative for V, whose pairs with the other elements give negative peaks. At 300 K, in 1/Å²:

| r (Å) | X-rays | neutrons |
| --- | --- | --- |
| 1.20 | −0.74 | 0.94 |
| 1.30 | −0.93 | 0.26 |
| 1.40 | −1.24 | −1.15 |
| 1.50 | −0.23 | 0.20 |
| 1.60 | 0.65 | 0.34 |
| 1.70 | 0.36 | 0.24 |
| 1.80 | −0.08 | −0.63 |
| 1.90 | −0.87 | −1.54 |
| 2.00 | −1.67 | −1.79 |
| 2.10 | −0.46 | −0.57 |
| 2.20 | 1.78 | 1.32 |
| 2.30 | −0.56 | −1.00 |
| 2.40 | −1.28 | −1.17 |
| 2.50 | −0.69 | 0.59 |
| 2.60 | −0.87 | 0.79 |
| 2.70 | −1.38 | −0.12 |
| 2.80 | −1.31 | −0.36 |
| 2.90 | −1.10 | −0.22 |
| 3.00 | −1.63 | −0.72 |
| 3.10 | −1.12 | −0.79 |
| 3.20 | −0.72 | −0.75 |
| 3.30 | −1.32 | −0.67 |
| 3.40 | −0.25 | −0.09 |
| 3.50 | 2.57 | 0.82 |
| 3.60 | 3.37 | 1.16 |
| 3.70 | 2.12 | 1.13 |
| 3.80 | 0.64 | 0.89 |
| 3.90 | 0.01 | 0.71 |
| 4.00 | −0.42 | 0.42 |
| 4.10 | −0.69 | 0.01 |
| 4.20 | −0.71 | −0.42 |
| 4.30 | −0.20 | −0.43 |
| 4.40 | 0.04 | −0.35 |
| 4.50 | −0.08 | −0.30 |
| 4.60 | −0.41 | −0.27 |
| 4.70 | −0.63 | −0.29 |
| 4.80 | −0.23 | −0.13 |
| 4.90 | 0.80 | 0.42 |
| 5.00 | 2.11 | 1.11 |
| 5.10 | 2.77 | 1.35 |
| 5.20 | 1.78 | 0.93 |
| 5.30 | 0.00 | 0.35 |
| 5.40 | −1.26 | −0.14 |
| 5.50 | −1.60 | −0.45 |
| 5.60 | −1.53 | −0.63 |
| 5.70 | −1.59 | −0.80 |
| 5.80 | −1.32 | −0.86 |
| 5.90 | −0.88 | −0.79 |
| 6.00 | −0.95 | −0.68 |
| 6.10 | −0.92 | −0.46 |
| 6.20 | −0.36 | −0.26 |
| 6.30 | 0.19 | −0.20 |
| 6.40 | 0.21 | −0.20 |
| 6.50 | 0.30 | −0.18 |
| 6.60 | 0.48 | −0.12 |
| 6.70 | 0.31 | −0.08 |
| 6.80 | 0.12 | −0.03 |
| 6.90 | 0.31 | 0.09 |
| 7.00 | 0.69 | 0.26 |
| 7.10 | 0.68 | 0.25 |
| 7.20 | 0.22 | 0.02 |
| 7.30 | −0.07 | −0.10 |
| 7.40 | −0.03 | 0.05 |
| 7.50 | 0.00 | 0.31 |
| 7.60 | 0.31 | 0.64 |
| 7.70 | 1.43 | 1.05 |
| 7.80 | 2.40 | 1.29 |
| 7.90 | 2.36 | 1.13 |
| 8.00 | 1.63 | 0.67 |

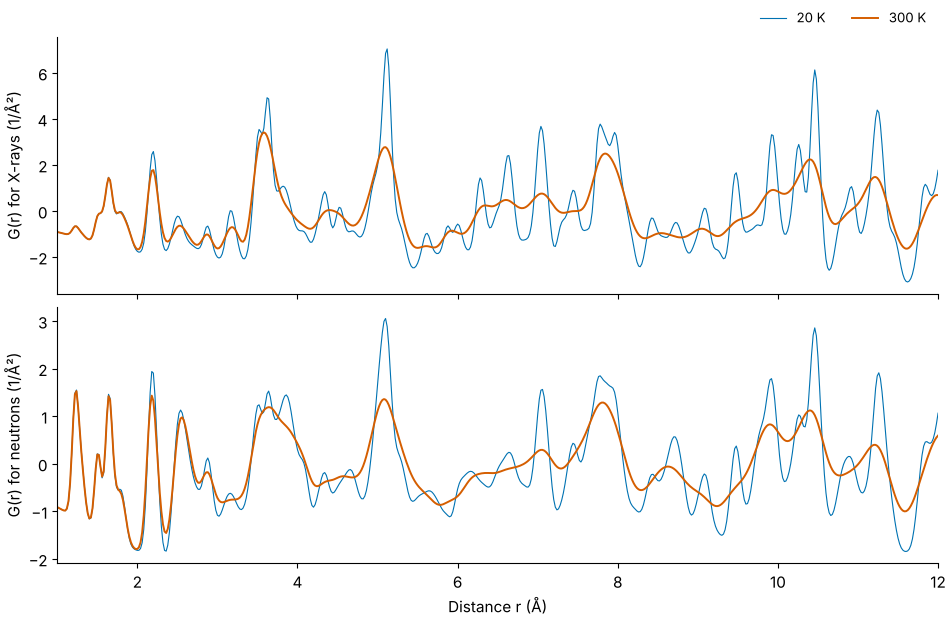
The reduced pair distribution function of F1 at 20 and 300 K, weighted for X-rays and for neutrons. The peaks' widths come from harmonic vibration alone, with no instrument's blur.

#### Kinetic energies and isotopes

An atom's kinetic energy K is half of its share of every mode's energy, and its mean force constant is its mass times its mean square angular frequency. K exceeds the classical 3kT/2 by an amount that, when hot, goes as the force constant over the mass, so among one element's sites the stiffest draws the heavy isotopes most. Modes too soft to count elsewhere are given their classical energy here. For a nominal isotope one unit heavier than the element's mean mass m, whether or not it has one, ln β = (K/kT − 3/2)/(m + 1), to first order in the mass. For the first site below at 300 K that is (96.097/25.852 − 1.5)/(14.01 + 1) = 147.74×10⁻³. Between two phases at equilibrium the difference of their 1000 ln β is the vibrational part of the fractionation, per thousand. In the heaviest elements the nucleus's size matters more.

| Element | Atoms | Nearest neighbour (Å) | K at 20 K (meV) | K at 300 K | K at 600 K | Force constant (N/m) | 1000 ln β at 300 K | At 600 K |
| --- | --- | --- | --- | --- | --- | --- | --- | --- |
| N | 1 | 1.224 | 88.829 | 96.097 | 115.539 | 985 | 147.74 | 48.95 |
| O | 1 | 1.771 | 41.219 | 54.878 | 86.446 | 235 | 36.64 | 10.11 |
| O | 1 | 1.638 | 42.353 | 57.090 | 88.127 | 285 | 41.67 | 12.03 |
| O | 1 | 1.231 | 45.568 | 62.258 | 92.205 | 417 | 53.43 | 16.67 |
| O | 1 | 1.577 | 39.297 | 56.759 | 88.297 | 295 | 40.92 | 12.22 |
| O | 1 | 1.497 | 47.902 | 61.919 | 91.542 | 389 | 52.66 | 15.91 |
| O | 1 | 1.530 | 47.738 | 61.214 | 90.854 | 365 | 51.05 | 15.13 |
| O | 1 | 1.505 | 48.229 | 61.714 | 91.328 | 381 | 52.19 | 15.67 |
| O | 1 | 1.704 | 44.591 | 57.353 | 87.934 | 275 | 42.27 | 11.81 |
| O | 1 | 1.612 | 48.728 | 60.487 | 89.884 | 330 | 49.40 | 14.03 |
| O | 1 | 1.655 | 40.186 | 55.643 | 87.207 | 259 | 38.38 | 10.98 |
| O | 1 | 1.646 | 41.308 | 56.740 | 87.933 | 280 | 40.87 | 11.81 |
| O | 1 | 1.302 | 46.715 | 60.653 | 90.456 | 353 | 49.78 | 14.68 |
| O | 1 | 1.224 | 45.837 | 62.545 | 92.471 | 427 | 54.08 | 16.97 |
| P | 1 | 1.497 | 60.586 | 70.773 | 96.942 | 1042 | 38.71 | 11.73 |
| V | 1 | 1.577 | 34.370 | 52.036 | 85.083 | 643 | 9.87 | 2.80 |
| Se | 1 | 1.646 | 23.120 | 46.543 | 81.915 | 573 | 3.76 | 1.05 |
| Se | 1 | 1.638 | 23.831 | 46.592 | 81.908 | 570 | 3.78 | 1.05 |
| Yb | 1 | 2.166 | 12.110 | 40.557 | 78.472 | 254 | 0.40 | 0.10 |

### Limits

As a test, six supercells were drawn from the harmonic phonons' own distribution of displacements, with zero-point motion. This is the rms force that the harmonic constants miss in them, as a share of the whole, at the first of 100, 300 and 600 K where it passes 40%. The test's supercell is smaller than the phonons', and has harmonic constants of its own. A large share need not shift an element's mean frequency much.

| T (K) | All atoms of F1 | N | O | P | V | Se | Yb |
| --- | --- | --- | --- | --- | --- | --- | --- |
| 600 | 42% | 27% | 46% | 33% | 41% | 46% | 40% |

The motion is harmonic, so the peaks are symmetric. These values have no error bar of their own. With the force constants interpolated between the supercell's own wave vectors, F1 has imaginary modes down to 0.25i THz, which are left out of any sum that meets them. At q = (−1/13, 1/13, 1/13) in the conventional cell's reciprocal axes, interpolation gives 0.25i THz, and a supercell that holds that wave vector gives 0.38 THz. So that mode is an artefact of the interpolation. The potential has no spins, so magnetic order, its heat capacity and its coupling to the lattice are left out. In F1 42% of the rms force at 600 K isn't harmonic, so its values at that temperature and above are rough. No separate long-range electric term is added to the phonons, so the splitting of longitudinal from transverse optical modes is missing at Γ and rough near it. The list of V–O contacts stops at a gap after 1.902 Å. The next, at 2.192 Å, is still a close one, so the count doesn't give the coordination number.

## Optical properties of YbVPSe2NO13 in polymorph F1

Values are for ordering F1-1 (P1) alone. It stands for 100% of this polymorph's weight at 300 K, which includes any orderings that have no DFT of their own.

#### Set-up

The cell has 19 atoms, and these vectors in Å, which fix the axes x, y and z and all fractional coordinates: a₁ = (5.0882, 0.0031, -0.0136); a₂ = (1.3233, 6.8660, -0.0105); a₃ = (2.2805, -0.4344, 7.3751). The ground state is that of r²SCAN+rVV10 in VASP, at 600 eV on a 5×4×3 mesh, with 137 valence electrons. A Hubbard U − J of 5.1 eV on the f shell of Yb is added, as calculated in VASP for this composition, chosen within the range tried to match HSE06's moment, and the structure is kept as it was relaxed, without a U and with the relaxation's own spins. The spins are parallel, as in the relaxation, which need not be the lowest order.

```
       N       E                     dE             d eps       ncg     rms          rms(c)
DAV:   1     0.209573420255E+04    0.20957E+04   -0.68257E+04 19730   0.607E+03
DAV:   2     0.270514413171E+03   -0.18252E+04   -0.16498E+04 21232   0.164E+03
DAV:   3    -0.202947968758E+03   -0.47346E+03   -0.44607E+03 21896   0.486E+02
DAV:   4    -0.265585892067E+03   -0.62638E+02   -0.61293E+02 20488   0.162E+02
DAV:   5    -0.271639311592E+03   -0.60534E+01   -0.59678E+01 21400   0.490E+01
DAV:   6    -0.273738685780E+03   -0.20994E+01   -0.20781E+01 22248   0.201E+01    0.132E+02
DAV:   7    -0.205940316791E+03    0.67798E+02   -0.25185E+01 20200   0.902E+01    0.127E+02
DAV:   8    -0.203914128643E+03    0.20262E+01   -0.38077E+01 21344   0.996E+01    0.718E+01
DAV:   9    -0.207436189386E+03   -0.35221E+01   -0.19810E+01 21672   0.139E+02    0.389E+01
DAV:  10    -0.203287726964E+03    0.41485E+01   -0.79463E+00 20640   0.759E+01    0.356E+01
DAV:  11    -0.203826765543E+03   -0.53904E+00   -0.39870E+00 20800   0.176E+01    0.678E+01
DAV:  12    -0.203926157698E+03   -0.99392E-01   -0.39201E-01 20560   0.612E+00    0.723E+01
DAV:  13    -0.203940342863E+03   -0.14185E-01   -0.10820E-01 20784   0.182E+00    0.788E+01
DAV:  14    -0.204006904218E+03   -0.66561E-01   -0.19911E-02 21888   0.337E+00    0.787E+01
DAV:  15    -0.204090080487E+03   -0.83176E-01   -0.42121E-01 21432   0.190E+01    0.822E+01
DAV:  16    -0.203712490651E+03    0.37759E+00   -0.95160E-01 21824   0.242E+01    0.730E+01
DAV:  17    -0.203757889014E+03   -0.45398E-01   -0.18054E-01 21344   0.167E+01    0.689E+01
DAV:  18    -0.203727483214E+03    0.30406E-01   -0.55724E-02 21504   0.382E+00    0.665E+01
DAV:  19    -0.203739943565E+03   -0.12460E-01   -0.13105E-02 22024   0.360E+00    0.621E+01
DAV:  20    -0.203786757327E+03   -0.46814E-01   -0.29483E-02 22248   0.416E+00    0.517E+01
DAV:  21    -0.203805609798E+03   -0.18852E-01   -0.11221E-02 22152   0.129E+00    0.487E+01
DAV:  22    -0.203805935845E+03   -0.32605E-03   -0.24240E-03 21912   0.383E-01    0.478E+01
DAV:  23    -0.203805422334E+03    0.51351E-03   -0.84323E-04 21880   0.350E-01    0.487E+01
DAV:  24    -0.203788722764E+03    0.16700E-01   -0.12366E-03 21152   0.117E+00    0.499E+01
DAV:  25    -0.203792580251E+03   -0.38575E-02   -0.47973E-04 21088   0.802E-01    0.503E+01
DAV:  26    -0.203782040995E+03    0.10539E-01   -0.11680E-03 20240   0.117E+00    0.458E+01
DAV:  27    -0.203766468984E+03    0.15572E-01   -0.63709E-03 20720   0.246E+00    0.358E+01
DAV:  28    -0.203767105410E+03   -0.63643E-03   -0.42288E-03 19000   0.279E+00    0.472E+01
DAV:  29    -0.203738287551E+03    0.28818E-01   -0.26509E-02 19536   0.640E+00    0.216E+01
DAV:  30    -0.203734469823E+03    0.38177E-02   -0.24673E-02 21792   0.328E+00    0.990E+00
DAV:  31    -0.203734209444E+03    0.26038E-03   -0.55402E-03 19976   0.385E-01    0.990E+00
DAV:  32    -0.203734209143E+03    0.30035E-06   -0.63131E-04 20952   0.178E-01    0.983E+00
DAV:  33    -0.203734206161E+03    0.29821E-05   -0.97665E-05 15616   0.241E-01    0.100E+01
DAV:  34    -0.203733514984E+03    0.69118E-03   -0.39740E-04 22248   0.678E-01    0.105E+01
DAV:  35    -0.203730926504E+03    0.25885E-02   -0.18172E-03 20632   0.185E+00    0.100E+01
DAV:  36    -0.203728550455E+03    0.23760E-02   -0.84470E-03 19360   0.482E+00    0.715E+00
DAV:  37    -0.203730148955E+03   -0.15985E-02   -0.11908E-02 21768   0.338E+00    0.626E+00
DAV:  38    -0.203730244856E+03   -0.95902E-04   -0.51508E-03 22224   0.708E-01    0.596E+00
DAV:  39    -0.203729561039E+03    0.68382E-03   -0.12582E-03 22288   0.821E-01    0.622E+00
DAV:  40    -0.203729391505E+03    0.16953E-03   -0.30925E-04 20760   0.701E-01    0.605E+00
DAV:  41    -0.203726956795E+03    0.24347E-02   -0.29317E-03 21528   0.167E+00    0.498E+00
DAV:  42    -0.203726444857E+03    0.51194E-03   -0.25156E-03 20512   0.611E-01    0.469E+00
DAV:  43    -0.203726866470E+03   -0.42161E-03   -0.25206E-04 21888   0.387E-01    0.474E+00
DAV:  44    -0.203727188471E+03   -0.32200E-03   -0.13622E-04 19360   0.843E-01    0.441E+00
DAV:  45    -0.203727479035E+03   -0.29056E-03   -0.10953E-04 16760   0.792E-01    0.403E+00
DAV:  46    -0.203727488853E+03   -0.98183E-05   -0.15602E-04 19856   0.402E-01    0.411E+00
DAV:  47    -0.203727562016E+03   -0.73162E-04   -0.99222E-05 17872   0.166E-01    0.394E+00
DAV:  48    -0.203727499991E+03    0.62025E-04   -0.32476E-05 12936   0.176E-01    0.417E+00
DAV:  49    -0.203727480718E+03    0.19272E-04   -0.12070E-05  9456   0.416E-02    0.416E+00
DAV:  50    -0.203727456468E+03    0.24250E-04   -0.67252E-06  8824   0.251E-02    0.416E+00
DAV:  51    -0.203727400011E+03    0.56457E-04   -0.48128E-05 16152   0.446E-01    0.395E+00
DAV:  52    -0.203727619930E+03   -0.21992E-03   -0.33440E-04 18816   0.169E+00    0.309E+00
DAV:  53    -0.203727655851E+03   -0.35921E-04   -0.27961E-04 21560   0.292E-01    0.288E+00
DAV:  54    -0.203727673255E+03   -0.17403E-04   -0.23925E-05 11248   0.378E-01    0.259E+00
DAV:  55    -0.203727640137E+03    0.33118E-04   -0.95156E-05 20040   0.309E-01    0.243E+00
DAV:  56    -0.203727632386E+03    0.77511E-05   -0.35903E-05 13168   0.209E-01    0.225E+00
DAV:  57    -0.203727532056E+03    0.10033E-03   -0.15950E-04 20712   0.237E-01    0.239E+00
DAV:  58    -0.203727540163E+03   -0.81074E-05   -0.23337E-05 13096   0.336E-01    0.210E+00
DAV:  59    -0.203727544722E+03   -0.45587E-05   -0.10632E-04 19344   0.412E-01    0.157E+00
DAV:  60    -0.203727569036E+03   -0.24314E-04   -0.77163E-05 18768   0.526E-01    0.107E+00
DAV:  61    -0.203727593877E+03   -0.24841E-04   -0.10952E-04 19648   0.309E-01    0.924E-01
DAV:  62    -0.203727607751E+03   -0.13873E-04   -0.43458E-05 14200   0.268E-01    0.705E-01
DAV:  63    -0.203727635236E+03   -0.27485E-04   -0.31812E-05 13248   0.491E-01    0.423E-01
DAV:  64    -0.203727656996E+03   -0.21760E-04   -0.48925E-05 14400   0.291E-01    0.328E-01
DAV:  65    -0.203727668930E+03   -0.11934E-04   -0.26490E-05 11248   0.192E-01    0.247E-01
DAV:  66    -0.203727676570E+03   -0.76407E-05   -0.51890E-05 14800   0.680E-02    0.231E-01
DAV:  67    -0.203727679121E+03   -0.25512E-05   -0.11968E-05  8624   0.498E-02
   1 F= -.20372768E+03 E0= -.20372768E+03  d E =-.743342E-44  mag=     1.0000
```

Its density was then held while many empty bands were found on other meshes. ε₂ is the sum of the squared dipoles of all the vertical transitions at each energy, integrated by tetrahedra, and ε₁ follows from it by the Kramers–Kronig relation. This treats electrons and holes as independent, so it has no excitons, no local fields and no transitions that need a phonon. These are the optical run's main settings.

```
ENCUT = 600
NBANDS = 156
ISMEAR = -5
SIGMA = 0.03
ISPIN = 2
LDAU = True
LDAUL = -1 -1 -1 -1 -1 3
LDAUU = 0.0 0.0 0.0 0.0 0.0 5.1
METAGGA = R2SCAN
LUSE_VDW = True
BPARAM = 11.95
CPARAM = 0.0093
ICHARG = 11
LOPTICS = True
OMEGAMAX = 120
NEDOS = 12001
CSHIFT = 1e-06
```

#### Convergence

On the 4×3×3 mesh VASP's real part begins with the static tensor:

```
  frequency dependent      REAL DIELECTRIC FUNCTION (independent particle, no local field effects) density-density
     E(ev)        X           Y           Z          XY          YZ          ZX
    0.000000    3.573705    3.734353    3.825941   -0.012258    0.198835   -0.003922
```

On the 6×4×4 mesh VASP's real part begins with the static tensor:

```
  frequency dependent      REAL DIELECTRIC FUNCTION (independent particle, no local field effects) density-density
     E(ev)        X           Y           Z          XY          YZ          ZX
    0.000000    3.572951    3.734478    3.825224   -0.013410    0.199415   -0.003105
```

| Mesh | Distinct points | Bands | Complete to (eV) | Least direct gap (eV) | ε₁(0) along x | Along y | Along z | Mean |
| --- | --- | --- | --- | --- | --- | --- | --- | --- |
| 4×3×3 | 19 | 160 | 27.9 | 2.632 | 3.574 | 3.734 | 3.826 | 3.711 |
| 6×4×4 | 52 | 160 | 27.74 | 2.589 | 3.573 | 3.735 | 3.825 | 3.711 |

A run is complete up to its top band's lowest level, measured from the valence top. VASP rounds the number of bands up to suit its processors, so two meshes can have unlike numbers. The finer mesh is the one used from here on. As a check, the static limit was also summed directly from the dipoles at the mesh's points, as ε = 1 + (8π e²/V) Σ w r²/ΔE, where r² is the squared dipole as a mean over x, y and z, with e² = 14.400 eV Å, V = 257.82 Å³ and w each point's weight with its spins. That gives 3.710, against 3.711 from VASP. Up to 25 eV, where both runs are complete, this sum is 3.607 on the coarser mesh and 3.607 on the finer. The table shows how this sum and the oscillator strengths build up with the transitions' energy.

| Up to (eV) | ε₁(0) so far | Electrons' worth of strength |
| --- | --- | --- |
| 3 | 1.067 | 0.10 |
| 4 | 1.281 | 0.62 |
| 5 | 1.472 | 1.35 |
| 6 | 1.790 | 3.20 |
| 7 | 2.130 | 5.88 |
| 8 | 2.328 | 7.96 |
| 9 | 2.520 | 10.56 |
| 10 | 2.658 | 12.88 |
| 12 | 2.924 | 18.95 |
| 14 | 3.115 | 24.90 |
| 16 | 3.259 | 30.96 |
| 18 | 3.386 | 37.82 |
| 20 | 3.478 | 44.01 |
| 22 | 3.546 | 49.60 |
| 24 | 3.591 | 54.02 |
| 26 | 3.621 | 57.51 |
| 28 | 3.644 | 60.61 |
| 30 | 3.660 | 63.03 |
| all | 3.710 | 75.27 |

A complete set of bands would give about the cell's 137 electrons, so 62 are missing, all in transitions above 27.74 eV. One electron's strength at the energy ΔE adds (4π e² ħ²/mV)/ΔE² = 5.35 eV²/ΔE² to the static permittivity. So the permittivity here is too low, by at most 62 × 5.35/27.74² = 0.43, and by less as far as those transitions lie higher.

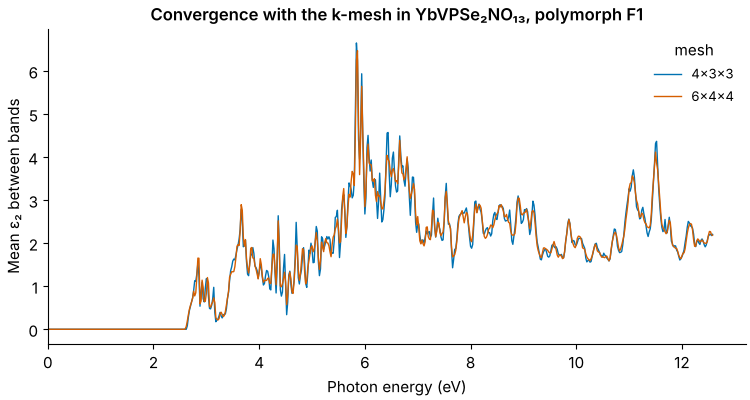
The mean ε₂ of transitions between bands on each k-mesh, as calculated, with no shift and no further smoothing.

#### The gap

The band edges were sought on the finer mesh and in a further run at the held density, at Γ and at the points where the band edges lay without a U. These are VASP's levels in eV round the gap, where the edges and the least direct gap lie.

```
 spin component 1
 k-point     1 :       0.0000    0.5000    0.0000
  band No.  band energies     occupation
     68       0.8991      1.00000
     69       1.1019      1.00000
     70       3.6913      0.00000
     71       4.4803      0.00000
 spin component 2
 k-point    42 :       0.5000    0.0000    0.5000
  band No.  band energies     occupation
     67       0.7627      1.00000
     68       0.8217      1.00000
     69       3.6776      0.00000
     70       4.4540      0.00000
```

So r²SCAN+rVV10+U has the valence top at (0, 0.5, 0), spin 1 and the conduction bottom at (0.5, 0, 0.5), spin 2, and its gap is 3.6776 − 1.1019 = 2.576 eV. The least direct gap is 2.589 eV, at (0, 0.5, 0), spin 1.

A semilocal functional tends to make gaps too narrow, so the levels were calculated again in the hybrid HSE06, with no U. A gap needs fewer k-points than a spectrum does. It was run at 500 eV on a 3×2×2 mesh, with the points where the band edges lay without a U added at no weight where the mesh lacks them. r²SCAN+U was run first with the same settings and no rVV10, to give the starting orbitals and a gap to compare with.

```
 spin component 1
 k-point     1 :       0.0000    0.0000    0.0000
  band No.  band energies     occupation
     68       0.9250      1.00000
     69       1.0181      1.00000
     70       3.7752      0.00000
     71       4.5268      0.00000
 k-point     2 :       0.3333    0.0000    0.0000
  band No.  band energies     occupation
     68       0.7641      1.00000
     69       0.9077      1.00000
     70       3.7348      0.00000
     71       4.4962      0.00000
 k-point     3 :       0.0000    0.5000    0.0000
  band No.  band energies     occupation
     68       0.9109      1.00000
     69       1.1136      1.00000
     70       3.7010      0.00000
     71       4.4895      0.00000
 k-point     4 :       0.3333    0.5000    0.0000
  band No.  band energies     occupation
     68       0.7981      1.00000
     69       0.9375      1.00000
     70       3.7325      0.00000
     71       4.4756      0.00000
 k-point     5 :       0.0000    0.0000    0.5000
  band No.  band energies     occupation
     68       0.9352      1.00000
     69       0.9889      1.00000
     70       3.7542      0.00000
     71       4.5115      0.00000
 k-point     6 :       0.3333    0.0000    0.5000
  band No.  band energies     occupation
     68       0.7654      1.00000
     69       0.8898      1.00000
     70       3.7092      0.00000
     71       4.4756      0.00000
 k-point     7 :       0.0000    0.5000    0.5000
  band No.  band energies     occupation
     68       0.8904      1.00000
     69       1.0751      1.00000
     70       3.7007      0.00000
     71       4.4975      0.00000
 k-point     8 :       0.3333    0.5000    0.5000
  band No.  band energies     occupation
     68       0.7921      1.00000
     69       0.8977      1.00000
     70       3.7100      0.00000
     71       4.4445      0.00000
 k-point     9 :       0.2000    0.5000    0.0000
  band No.  band energies     occupation
     68       0.8483      1.00000
     69       1.0273      1.00000
     70       3.7156      0.00000
     71       4.4792      0.00000
 spin component 2
 k-point     1 :       0.0000    0.0000    0.0000
  band No.  band energies     occupation
     67       0.9259      1.00000
     68       1.0198      1.00000
     69       3.7750      0.00000
     70       4.5009      0.00000
 k-point     2 :       0.3333    0.0000    0.0000
  band No.  band energies     occupation
     67       0.7685      1.00000
     68       0.9156      1.00000
     69       3.7339      0.00000
     70       4.4826      0.00000
 k-point     3 :       0.0000    0.5000    0.0000
  band No.  band energies     occupation
     67       0.9146      1.00000
     68       1.1054      1.00000
     69       3.7016      0.00000
     70       4.4279      0.00000
 k-point     4 :       0.3333    0.5000    0.0000
  band No.  band energies     occupation
     67       0.8009      1.00000
     68       0.9344      1.00000
     69       3.7328      0.00000
     70       4.4396      0.00000
 k-point     5 :       0.0000    0.0000    0.5000
  band No.  band energies     occupation
     67       0.9399      1.00000
     68       0.9888      1.00000
     69       3.7547      0.00000
     70       4.4693      0.00000
 k-point     6 :       0.3333    0.0000    0.5000
  band No.  band energies     occupation
     67       0.7706      1.00000
     68       0.8944      1.00000
     69       3.7092      0.00000
     70       4.4699      0.00000
 k-point     7 :       0.0000    0.5000    0.5000
  band No.  band energies     occupation
     67       0.8914      1.00000
     68       1.0716      1.00000
     69       3.6986      0.00000
     70       4.4746      0.00000
 k-point     8 :       0.3333    0.5000    0.5000
  band No.  band energies     occupation
     67       0.7969      1.00000
     68       0.8934      1.00000
     69       3.7093      0.00000
     70       4.4383      0.00000
 k-point     9 :       0.2000    0.5000    0.0000
  band No.  band energies     occupation
     67       0.8514      1.00000
     68       1.0203      1.00000
     69       3.7160      0.00000
     70       4.4286      0.00000
```

Its gap is 3.6986 − 1.1136 = 2.585 eV, and its least direct gap among these few points 2.587 eV. The hybrid then took these settings and cycles.

```
ENCUT = 500
NBANDS = 80
ISPIN = 2
GGA = PE
LHFCALC = True
HFSCREEN = 0.20787
PRECFOCK = Fast
```

```
       N       E                     dE             d eps       ncg     rms          rms(c)
DAV:   1    -0.165153043152E+03   -0.16515E+03   -0.25648E+00  4352   0.250E+01    0.139E+01
DAV:   2    -0.165123482854E+03    0.29560E-01   -0.34272E-01  4960   0.108E+01    0.144E+01
DAV:   3    -0.165136571513E+03   -0.13089E-01   -0.95261E-02  5424   0.395E+00    0.117E+01
DAV:   4    -0.165129713566E+03    0.68579E-02   -0.25936E-02  5552   0.170E+00    0.916E+00
DAV:   5    -0.165130905391E+03   -0.11918E-02   -0.66129E-03  5168   0.680E-01    0.682E+00
DAV:   6    -0.165129684641E+03    0.12208E-02   -0.12840E-03  3824   0.772E-01    0.508E+00
DAV:   7    -0.165129573768E+03    0.11087E-03   -0.71348E-04  3040   0.428E-01
   1 F= -.16512957E+03 E0= -.16512957E+03  d E =-.245515E-51  mag=     1.0000
```

These are its levels at every point that was run.

```
 spin component 1
 k-point     1 :       0.0000    0.0000    0.0000
  band No.  band energies     occupation
     68       0.1678      1.00000
     69       0.3291      1.00000
     70       4.3024      0.00000
     71       4.9692      0.00000
 k-point     2 :       0.3333    0.0000    0.0000
  band No.  band energies     occupation
     68       0.0550      1.00000
     69       0.2151      1.00000
     70       4.2588      0.00000
     71       4.9399      0.00000
 k-point     3 :       0.0000    0.5000    0.0000
  band No.  band energies     occupation
     68       0.1430      1.00000
     69       0.4665      1.00000
     70       4.2197      0.00000
     71       4.9341      0.00000
 k-point     4 :       0.3333    0.5000    0.0000
  band No.  band energies     occupation
     68       0.0823      1.00000
     69       0.2890      1.00000
     70       4.2569      0.00000
     71       4.9206      0.00000
 k-point     5 :       0.0000    0.0000    0.5000
  band No.  band energies     occupation
     68       0.1581      1.00000
     69       0.3370      1.00000
     70       4.2759      0.00000
     71       4.9553      0.00000
 k-point     6 :       0.3333    0.0000    0.5000
  band No.  band energies     occupation
     68       0.0226      1.00000
     69       0.2059      1.00000
     70       4.2247      0.00000
     71       4.9191      0.00000
 k-point     7 :       0.0000    0.5000    0.5000
  band No.  band energies     occupation
     68       0.1198      1.00000
     69       0.4249      1.00000
     70       4.2145      0.00000
     71       4.9482      0.00000
 k-point     8 :       0.3333    0.5000    0.5000
  band No.  band energies     occupation
     68       0.0721      1.00000
     69       0.2637      1.00000
     70       4.2272      0.00000
     71       4.8901      0.00000
 k-point     9 :       0.2000    0.5000    0.0000
  band No.  band energies     occupation
     68       0.1027      1.00000
     69       0.3818      1.00000
     70       4.2368      0.00000
     71       4.9237      0.00000
 spin component 2
 k-point     1 :       0.0000    0.0000    0.0000
  band No.  band energies     occupation
     67       0.1670      1.00000
     68       0.3265      1.00000
     69       4.3021      0.00000
     70       4.9545      0.00000
 k-point     2 :       0.3333    0.0000    0.0000
  band No.  band energies     occupation
     67       0.0582      1.00000
     68       0.2244      1.00000
     69       4.2578      0.00000
     70       4.9289      0.00000
 k-point     3 :       0.0000    0.5000    0.0000
  band No.  band energies     occupation
     67       0.1489      1.00000
     68       0.4548      1.00000
     69       4.2204      0.00000
     70       4.8736      0.00000
 k-point     4 :       0.3333    0.5000    0.0000
  band No.  band energies     occupation
     67       0.0884      1.00000
     68       0.2840      1.00000
     69       4.2571      0.00000
     70       4.8868      0.00000
 k-point     5 :       0.0000    0.0000    0.5000
  band No.  band energies     occupation
     67       0.1661      1.00000
     68       0.3357      1.00000
     69       4.2763      0.00000
     70       4.9200      0.00000
 k-point     6 :       0.3333    0.0000    0.5000
  band No.  band energies     occupation
     67       0.0302      1.00000
     68       0.2130      1.00000
     69       4.2245      0.00000
     70       4.9147      0.00000
 k-point     7 :       0.0000    0.5000    0.5000
  band No.  band energies     occupation
     67       0.1250      1.00000
     68       0.4169      1.00000
     69       4.2118      0.00000
     70       4.9265      0.00000
 k-point     8 :       0.3333    0.5000    0.5000
  band No.  band energies     occupation
     67       0.0770      1.00000
     68       0.2590      1.00000
     69       4.2261      0.00000
     70       4.8839      0.00000
 k-point     9 :       0.2000    0.5000    0.0000
  band No.  band energies     occupation
     67       0.1077      1.00000
     68       0.3722      1.00000
     69       4.2371      0.00000
     70       4.8744      0.00000
```

The valence top lies at (0, 0.5, 0) in spin 1 and the conduction bottom at (0, 0.5, 0.5) in spin 2, so the gap is 4.2118 − 0.4665 = 3.745 eV. Among these points the least direct gap is 3.753 eV, at (0, 0.5, 0). At the same settings the hybrid thus changes the gap by +1.160 eV. Those settings, with no rVV10, a lower cutoff and fewer points, take the gap from r²SCAN+rVV10+U's 2.576 to 2.585 eV, which no error bar here covers. Against the gap of the spectrum's own bands, HSE06's lies 3.7453 − 2.5757 = 1.1696 eV higher. Moving all their empty levels up by that puts their least direct gap at 2.589 + 1.170 = 3.76 eV.

These are the gaps within each spin, from the levels of those two runs.

| Spin | r²SCAN+U (eV) | HSE06 (eV) | Change |
| --- | --- | --- | --- |
| 1 | 2.587 | 3.748 | +1.161 |
| 2 | 2.593 | 3.757 | +1.164 |

For an error bar both were run again on a 2×2×2 mesh. First r²SCAN+U, then HSE06:

```
 spin component 1
 k-point     3 :       0.0000    0.5000    0.0000
  band No.  band energies     occupation
     68       0.9134      1.00000
     69       1.1119      1.00000
     70       3.7043      0.00000
     71       4.4927      0.00000
 spin component 1
 k-point     6 :       0.5000    0.0000    0.5000
  band No.  band energies     occupation
     68       0.7654      1.00000
     69       0.8349      1.00000
     70       3.6916      0.00000
     71       4.4709      0.00000
```

```
 spin component 1
 k-point     3 :       0.0000    0.5000    0.0000
  band No.  band energies     occupation
     68       0.1420      1.00000
     69       0.4653      1.00000
     70       4.2196      0.00000
     71       4.9336      0.00000
 spin component 1
 k-point     6 :       0.5000    0.0000    0.5000
  band No.  band energies     occupation
     68       0.0088      1.00000
     69       0.1546      1.00000
     70       4.2016      0.00000
     71       4.9126      0.00000
```

Here the gaps are 3.6916 − 1.1119 = 2.580 eV and 4.2016 − 0.4653 = 3.736 eV, so the hybrid's change is +1.157 eV. HSE06's gaps on the two meshes differ by |3.7453 − 3.7363| = 0.0090 eV.

Heavy atoms' orbitals make up part of the band edges, so r²SCAN+U was also run with spinors and spin–orbit coupling, self-consistently on a 3×2×2 mesh with the points where the band edges lay without a U added, and with the spins along z. These are the edges without the coupling, and then with it, where each level holds one electron.

```
 spin component 1
 k-point     3 :       0.0000    0.5000    0.0000
  band No.  band energies     occupation
     68       0.9128      1.00000
     69       1.1131      1.00000
     70       3.7030      0.00000
     71       4.4919      0.00000
 spin component 2
 k-point     7 :       0.0000    0.5000    0.5000
  band No.  band energies     occupation
     67       0.8946      1.00000
     68       1.0710      1.00000
     69       3.7008      0.00000
     70       4.4730      0.00000
```

```
 k-point     4 :       0.0000    0.5000    0.0000
  band No.  band energies     occupation
    134       0.9082      1.00000
    135       0.9111      1.00000
    136       1.1121      1.00000
    137       1.1173      1.00000
    138       3.7000      0.00000
    139       3.7002      0.00000
    140       4.4467      0.00000
    141       4.4852      0.00000
 k-point    10 :       0.0000    0.5000    0.5000
  band No.  band energies     occupation
    134       0.8890      1.00000
    135       0.8985      1.00000
    136       1.0714      1.00000
    137       1.0737      1.00000
    138       3.6995      0.00000
    139       3.6998      0.00000
    140       4.4572      0.00000
    141       4.4934      0.00000
```

The gap goes from 3.7008 − 1.1131 = 2.588 eV to 3.6995 − 1.1173 = 2.582 eV, a change of -0.006 eV. Added to HSE06's gap, that gives 3.74 eV. The spectrum below leaves the coupling out.

#### Which transitions are allowed

A transition's oscillator strength along an axis is f = ΔE |r|² / (ħ²/2m), with r the dipole between its two states, read from VASP's file WAVEDER. It is added up over degenerate levels, for one spin. ħ²/2m is 3.810 eV Å². Here and below, physical constants are CODATA's. V1 is the highest filled band and C1 the lowest empty one. Here a transition counts as allowed if f reaches 0.05 along some axis, as forbidden if it stays under 0.001, and as weak in between. These are the lowest at the points of the further run, among those from at most the 11 highest filled bands to at most the 7 lowest empty ones, with r²SCAN+rVV10+U's own energies.

At (0, 0.5, 0):

| ΔE (eV) | Spin | From | To | r² along x, y, z (Å²) | f along x | f along y | f along z | Kind |
| --- | --- | --- | --- | --- | --- | --- | --- | --- |
| 2.589 | 1 | V1 (O p 86%) | C1 (V d 79% and O p 16%) | 0.0038, 0.0749, 0.0480 | 0.0026 | 0.0509 | 0.0326 | allowed |
| 2.597 | 2 | V1 (O p 86%) | C1 (V d 79% and O p 16%) | 0.0039, 0.0735, 0.0539 | 0.0027 | 0.0501 | 0.0367 | allowed |
| 2.789 | 2 | V2 (O p 95%) | C1 (V d 79% and O p 16%) | 0.0000, 0.0546, 0.0012 | 0.0000 | 0.0400 | 0.0008 | weak |
| 2.792 | 1 | V2 (O p 96%) | C1 (V d 79% and O p 16%) | 0.0000, 0.0532, 0.0013 | 0.0000 | 0.0390 | 0.0010 | weak |
| 2.865 | 2 | V3 (O p 94%) | C1 (V d 79% and O p 16%) | 0.0311, 0.0044, 0.0501 | 0.0234 | 0.0033 | 0.0377 | weak |
| 2.870 | 1 | V3 (O p 95%) | C1 (V d 79% and O p 16%) | 0.0305, 0.0029, 0.0547 | 0.0230 | 0.0022 | 0.0413 | weak |
| 3.091 | 1 | V4 (O p 91%) | C1 (V d 79% and O p 16%) | 0.0049, 0.0766, 0.0065 | 0.0040 | 0.0621 | 0.0053 | allowed |
| 3.091 | 2 | V4 (O p 91%) | C1 (V d 79% and O p 16%) | 0.0039, 0.0738, 0.0073 | 0.0032 | 0.0599 | 0.0059 | allowed |
| 3.136 | 2 | V5 (O p 89%) | C1 (V d 79% and O p 16%) | 0.0017, 0.1511, 0.0034 | 0.0014 | 0.1244 | 0.0028 | allowed |
| 3.140 | 1 | V5 (O p 89%) | C1 (V d 79% and O p 16%) | 0.0023, 0.1543, 0.0023 | 0.0019 | 0.1272 | 0.0019 | allowed |
| 3.236 | 2 | V6 (O p 90%) | C1 (V d 79% and O p 16%) | 0.0121, 0.0094, 0.0278 | 0.0103 | 0.0080 | 0.0237 | weak |
| 3.238 | 1 | V6 (O p 91%) | C1 (V d 79% and O p 16%) | 0.0112, 0.0036, 0.0268 | 0.0095 | 0.0031 | 0.0228 | weak |

At (0.2, 0.5, 0):

| ΔE (eV) | Spin | From | To | r² along x, y, z (Å²) | f along x | f along y | f along z | Kind |
| --- | --- | --- | --- | --- | --- | --- | --- | --- |
| 2.690 | 1 | V1 (O p 86%) | C1 (V d 79% and O p 16%) | 0.0054, 0.0676, 0.0497 | 0.0038 | 0.0477 | 0.0351 | weak |
| 2.696 | 2 | V1 (O p 86%) | C1 (V d 79% and O p 16%) | 0.0058, 0.0630, 0.0550 | 0.0041 | 0.0445 | 0.0389 | weak |
| 2.866 | 2 | V2 (O p 92%) | C1 (V d 79% and O p 16%) | 0.0063, 0.0278, 0.0060 | 0.0047 | 0.0209 | 0.0045 | weak |
| 2.869 | 1 | V2 (O p 93%) | C1 (V d 79% and O p 16%) | 0.0064, 0.0281, 0.0068 | 0.0048 | 0.0212 | 0.0051 | weak |
| 2.917 | 2 | V3 (O p 95%) | C1 (V d 79% and O p 16%) | 0.0176, 0.0692, 0.0510 | 0.0135 | 0.0530 | 0.0390 | allowed |
| 2.922 | 1 | V3 (O p 96%) | C1 (V d 79% and O p 16%) | 0.0174, 0.0636, 0.0535 | 0.0134 | 0.0488 | 0.0410 | weak |
| 3.129 | 2 | V4 (O p 91%) | C1 (V d 79% and O p 16%) | 0.0066, 0.0465, 0.0021 | 0.0054 | 0.0382 | 0.0017 | weak |
| 3.130 | 1 | V4 (O p 91%) | C1 (V d 79% and O p 16%) | 0.0075, 0.0531, 0.0017 | 0.0062 | 0.0437 | 0.0014 | weak |
| 3.176 | 2 | V5 (O p 86%) | C1 (V d 79% and O p 16%) | 0.0026, 0.0748, 0.0095 | 0.0022 | 0.0623 | 0.0079 | allowed |
| 3.179 | 1 | V5 (O p 87%) | C1 (V d 79% and O p 16%) | 0.0025, 0.0699, 0.0099 | 0.0021 | 0.0583 | 0.0082 | allowed |
| 3.314 | 2 | V6 (O p 93%) | C1 (V d 79% and O p 16%) | 0.0033, 0.0144, 0.0041 | 0.0029 | 0.0125 | 0.0036 | weak |
| 3.319 | 1 | V6 (O p 94%) | C1 (V d 79% and O p 16%) | 0.0039, 0.0103, 0.0050 | 0.0034 | 0.0090 | 0.0043 | weak |

At Γ:

| ΔE (eV) | Spin | From | To | r² along x, y, z (Å²) | f along x | f along y | f along z | Kind |
| --- | --- | --- | --- | --- | --- | --- | --- | --- |
| 2.757 | 2 | V1 (O p 91%) | C1 (V d 78% and O p 18%) | 0.0221, 0.0007, 0.0847 | 0.0160 | 0.0005 | 0.0613 | allowed |
| 2.760 | 1 | V1 (O p 91%) | C1 (V d 78% and O p 18%) | 0.0222, 0.0011, 0.0833 | 0.0161 | 0.0008 | 0.0603 | allowed |
| 2.851 | 2 | V2 (O p 97%) | C1 (V d 78% and O p 18%) | 0.0009, 0.0402, 0.0117 | 0.0007 | 0.0301 | 0.0088 | weak |
| 2.853 | 1 | V2 (O p 97%) | C1 (V d 78% and O p 18%) | 0.0009, 0.0389, 0.0136 | 0.0007 | 0.0292 | 0.0102 | weak |
| 2.972 | 1 | V3 (O p 85%) | C1 (V d 78% and O p 18%) | 0.0012, 0.0068, 0.0004 | 0.0009 | 0.0053 | 0.0003 | weak |
| 2.980 | 2 | V3 (O p 84%) | C1 (V d 78% and O p 18%) | 0.0013, 0.0063, 0.0005 | 0.0010 | 0.0049 | 0.0004 | weak |
| 3.148 | 2 | V4 (O p 92%) | C1 (V d 78% and O p 18%) | 0.0018, 0.0296, 0.0008 | 0.0015 | 0.0245 | 0.0007 | weak |
| 3.155 | 1 | V4 (O p 93%) | C1 (V d 78% and O p 18%) | 0.0014, 0.0328, 0.0004 | 0.0012 | 0.0271 | 0.0003 | weak |
| 3.302 | 2 | V5 (O p 93%) | C1 (V d 78% and O p 18%) | 0.0002, 0.0037, 0.0078 | 0.0002 | 0.0032 | 0.0067 | weak |
| 3.305 | 1 | V5 (O p 93%) | C1 (V d 78% and O p 18%) | 0.0002, 0.0030, 0.0075 | 0.0002 | 0.0026 | 0.0065 | weak |
| 3.411 | 1 | V6 (O p 91%) | C1 (V d 78% and O p 18%) | 0.0025, 0.0000, 0.0006 | 0.0023 | 0.0000 | 0.0005 | weak |
| 3.417 | 2 | V6 (O p 90%) | C1 (V d 78% and O p 18%) | 0.0018, 0.0221, 0.0051 | 0.0016 | 0.0198 | 0.0046 | weak |

The lowest transition, at (0, 0.5, 0), goes from O p 86% to V d 79% and O p 16%. It is allowed, with f = 0.051 along y.

#### The spectrum

These are rows of VASP's imaginary part, every 0.1 eV and then every 0.5, on the 6×4×4 mesh, from just under the gap, before any shift.

```
  frequency dependent IMAGINARY DIELECTRIC FUNCTION (independent particle, no local field effects) density-density
     E(ev)      X         Y         Z        XY        YZ        ZX
    2.300000    0.000000    0.000000    0.000000    0.000000    0.000000    0.000000
    2.400000    0.000000    0.000000    0.000000    0.000000    0.000000    0.000000
    2.500000    0.000000    0.000000    0.000000    0.000000    0.000000    0.000000
    2.600000    0.001009    0.006200    0.006423    0.001706    0.005286    0.002404
    2.700000    0.200613    0.475637    0.997621    0.185740    0.488845    0.423095
    2.800000    0.342117    0.855767    1.285302    0.035610    0.339656    0.614247
    2.900000    0.220100    1.002201    0.564420   -0.158779    0.100845    0.267664
    3.000000    0.233544    1.601765    0.606076    0.012214    0.513364    0.208791
    3.100000    0.273119    0.984337    0.470326    0.022839    0.403191    0.188592
    3.200000    0.086937    0.536729    0.072505   -0.115194   -0.006503    0.031203
    3.300000    0.245994    0.623816    0.177538   -0.261128    0.085969    0.039788
    3.400000    0.316905    1.308872    0.496510   -0.231482    0.212473    0.254741
    3.500000    0.918523    1.567927    1.484368   -0.281146   -0.150057    0.924327
    3.600000    1.363049    2.172134    2.401580   -0.160838   -0.169389    1.449795
    3.700000    0.882821    3.196342    2.346256    0.310082    0.644310    1.125057
    3.800000    0.621558    1.866553    1.402210   -0.110539    0.109973    0.602856
    3.900000    1.462642    2.271207    1.294873   -0.549885    0.155268    0.764163
    4.000000    0.927031    1.959584    1.080443   -0.304403    0.030972    0.321241
    4.100000    0.718464    1.656306    1.029682   -0.286488   -0.145271    0.269905
    4.200000    0.638019    1.185185    1.413201   -0.184529    0.009076    0.142920
    4.300000    1.104354    1.881350    1.122363   -0.429716    0.135317    0.309798
    4.400000    0.873815    0.954347    1.023236    0.195257    0.146993    0.161851
    4.500000    1.078928    1.147700    1.161491    0.229793    0.455798    0.386526
    4.600000    0.839609    1.276649    1.346477   -0.050605    0.573398    0.399593
    4.700000    1.342909    2.073904    2.416591    0.109473    0.716967    0.367852
    4.800000    1.322770    1.723916    1.565182    0.317571    0.291946   -0.113590
    4.900000    0.960433    1.265452    1.143706    0.129183    0.406883    0.069409
    5.000000    1.620309    2.075384    2.159730   -0.047705    0.830226   -0.888985
    5.100000    1.711389    2.215507    2.196729   -0.021976    0.410516   -0.536617
    5.200000    1.545743    2.021739    2.058322    0.188929    0.032023   -0.319591
    5.300000    1.896833    1.938557    2.212911    0.414705   -0.379202   -0.613931
    5.400000    1.933756    2.429339    2.049431    0.482976    0.199536   -0.376716
    5.500000    2.056227    2.434298    2.385518   -0.139874    0.677278   -0.392078
    5.600000    3.279382    3.496613    3.234971   -0.082211    1.202126   -0.200494
    5.700000    3.365862    2.922174    3.185446    1.014370    1.280293   -0.354792
    5.800000    3.397173    3.040175    3.300684    0.574014    1.306190    0.033605
    5.900000    3.469562    3.538797    3.452171   -1.001562    1.441951   -0.793413
    6.000000    2.732238    2.150085    3.397171   -0.074456    0.505101   -1.078898
    6.100000    3.842031    3.035597    4.454444    0.495070    0.530203   -1.605315
    6.200000    3.082546    2.528834    3.628351   -0.000807    0.480201   -0.627406
    6.300000    2.854105    3.147633    2.770447   -0.383296   -0.192336    0.026318
    6.400000    4.018829    2.221919    4.895040    0.389231    0.396441   -0.956422
    6.500000    2.897385    2.856506    4.821841   -0.504173   -0.084910   -0.033481
    6.600000    3.070559    1.858713    5.509959   -0.291695    0.532884   -0.346837
    6.700000    4.254607    1.880420    4.758121   -0.763918   -0.411664   -0.485552
    6.800000    4.295443    3.261828    4.695711   -1.040310    0.611017    0.563917
    6.900000    2.923983    2.555577    4.221533   -0.479782    0.296359   -0.085648
    7.000000    2.553173    2.111716    3.486753    0.013805    0.420746    0.220823
    7.100000    2.411298    1.487605    2.035775   -0.165481    0.244384    0.074889
    7.200000    2.547334    1.606487    2.292211   -0.036028    0.036398    0.046773
    7.300000    3.411902    2.678664    2.178908   -0.019093    0.358494   -0.097500
    7.400000    3.366578    1.982534    2.117528    0.152943   -0.056242    0.189264
    7.500000    3.066672    2.228464    2.174612    0.030593    0.040523   -0.589930
    7.600000    2.704258    2.241453    2.319035   -0.356566   -0.344469   -0.740550
    7.700000    1.994522    1.737587    1.461142    0.199585   -0.390218   -0.468856
    7.800000    2.932866    2.742048    2.242837    0.554696   -0.640319   -0.565464
    7.900000    2.760419    2.842304    2.327510    0.277395   -0.712808   -0.449836
    8.000000    2.326050    1.723102    2.088383    0.213816   -0.388102   -0.284190
    8.100000    3.514169    2.299596    3.054390   -0.427730    0.105293   -0.606366
    8.200000    4.077153    1.998545    2.427694    0.029057    0.109620   -0.906184
    8.300000    2.841815    1.748666    1.791397    0.437844   -0.201004   -0.473419
    8.400000    3.231630    1.759559    2.271887   -0.083672   -0.421092   -0.628701
    8.500000    2.945588    1.935146    3.150556   -0.114529   -0.499271   -0.742148
    8.600000    2.622235    2.500559    3.343825    0.010855   -0.653188   -0.618948
    8.700000    2.454696    1.957163    3.312226    0.065871   -0.407215   -0.932421
    8.800000    1.951216    1.912852    2.741400    0.265787   -0.219948   -0.629040
    8.900000    2.340863    2.649462    4.190369    0.513643    0.202707   -0.492645
    9.000000    2.220962    2.757836    3.058149    0.198402   -0.119040   -0.389188
    9.100000    2.556502    2.678911    2.324796    0.099491    0.144362   -0.375559
    9.200000    2.828977    2.282769    3.022054    0.221787    0.017475   -0.932606
    9.300000    1.455746    1.778348    2.033453   -0.014582    0.169851   -0.306293
    9.400000    1.485384    1.845015    2.344533   -0.028104    0.624816   -0.112007
    9.500000    1.718110    1.681404    1.948796    0.079412    0.394367   -0.136789
    9.600000    1.848808    1.797526    2.171997   -0.024069    0.287310   -0.007786
    9.700000    1.664861    1.739733    1.793452   -0.131504    0.177237    0.073448
    9.800000    2.006492    2.129696    2.037133    0.001390    0.246094    0.423902
    9.900000    1.912963    2.200188    2.478824   -0.049343    0.233802    0.366144
   10.000000    1.366129    1.897200    2.578160   -0.283635    0.534644    0.074910
   10.100000    1.438213    1.701337    3.078559   -0.032786    0.458857    0.233870
   10.200000    1.235882    1.713684    2.067588   -0.015938    0.315149    0.121131
   10.300000    1.452039    1.826858    1.812274   -0.092566    0.129040   -0.036909
   10.400000    1.692221    1.841674    1.888922   -0.147821    0.202112    0.041867
   10.500000    1.719051    1.718510    1.634378   -0.051822    0.101609    0.051361
   10.600000    1.963055    1.422546    1.503152    0.007016    0.089191    0.123665
   10.700000    2.569317    1.966057    1.891659    0.160385    0.044868   -0.013465
   10.800000    2.200672    1.854721    1.612309    0.129338   -0.178775   -0.084613
   10.900000    2.806102    1.769953    1.901577    0.026129   -0.287338   -0.135657
   11.000000    3.699646    2.651160    3.580362    0.139601   -1.055385   -0.623065
   11.100000    3.299862    3.139713    3.763392    0.307823   -1.219737   -0.662982
   11.200000    2.593521    2.648406    2.539994    0.373861   -0.370116   -0.153934
   11.300000    2.264293    2.828172    2.275417    0.444937   -0.297374   -0.047116
   11.400000    2.305661    2.525438    2.401228    0.576712   -0.260771   -0.103275
   11.500000    5.049926    4.639641    2.835156    1.231055    0.300344   -0.131737
   11.600000    2.926074    3.145501    2.018347    0.517229    0.340918   -0.119022
   11.700000    2.434376    2.433118    1.762959    0.437580    0.189794   -0.031342
   11.800000    2.133860    2.420155    2.017061    0.582024    0.140181    0.164491
   11.900000    1.829885    2.029513    1.778173    0.446402    0.187362    0.057631
   12.000000    1.881859    1.662494    1.585476    0.182337    0.101564    0.132037
   12.100000    2.663471    2.051255    1.958192    0.162519    0.146281    0.320105
   12.200000    2.637143    2.158850    2.170382    0.310627    0.190030    0.512046
   12.300000    2.143065    1.831515    2.339008   -0.050877   -0.051745    0.222612
   12.400000    2.085184    1.758377    2.247037   -0.076926   -0.061440    0.112912
   12.500000    2.213543    2.023687    2.270844   -0.096985    0.150818    0.182244
   13.000000    1.892402    1.793109    1.698876   -0.098745   -0.107190   -0.039941
   13.500000    1.673242    1.534417    1.614999    0.049374   -0.050854   -0.130703
   14.000000    1.617664    1.865396    1.541115   -0.135227   -0.028921   -0.160639
   14.500000    1.635847    1.796726    1.541574   -0.094444   -0.140954    0.058527
   15.000000    1.545371    1.685663    1.631942   -0.016033    0.078592    0.060064
   15.500000    1.693162    1.644888    1.678383   -0.071062    0.014019    0.059332
   16.000000    1.743754    1.622795    1.893723   -0.038316    0.203195   -0.177779
   16.500000    1.631755    1.590702    1.631980    0.147317    0.151301   -0.018973
   17.000000    1.823973    1.594488    1.656810    0.047626    0.191418   -0.031041
   17.500000    1.964526    1.644949    1.976340    0.203708    0.012235   -0.117422
   18.000000    1.609951    1.544542    1.442993    0.067610    0.057339   -0.091442
   18.500000    1.267963    1.619624    1.443851   -0.010080    0.171898   -0.066393
   19.000000    1.326816    1.392229    1.369044   -0.048780    0.074906   -0.046742
   19.500000    1.278492    1.246597    1.335957    0.005512    0.115756    0.050789
   20.000000    1.268727    1.230905    1.092113    0.030338    0.014047    0.087710
   20.500000    1.097262    1.124668    1.022318   -0.034020    0.042327    0.004773
   21.000000    1.148815    1.242076    1.123770   -0.031426    0.026099   -0.005871
   21.500000    0.982802    1.015024    1.003888    0.040471   -0.004856   -0.003739
   22.000000    0.933757    0.934924    0.982902    0.052002   -0.005451    0.038389
   22.500000    0.894542    0.810003    0.901159    0.043737   -0.002939    0.015548
   23.000000    0.840496    0.821236    0.829684    0.063754   -0.023162    0.013683
   23.500000    0.713876    0.750022    0.734943    0.040344    0.020496    0.022296
```

Every transition under 30 eV was moved up by the 1.170 eV that brings the gap to HSE06's, with its dipole kept, and ε₁ was found again. That takes the mean static permittivity from 3.71 to 3.35, with principal values from 3.23 to 3.57.

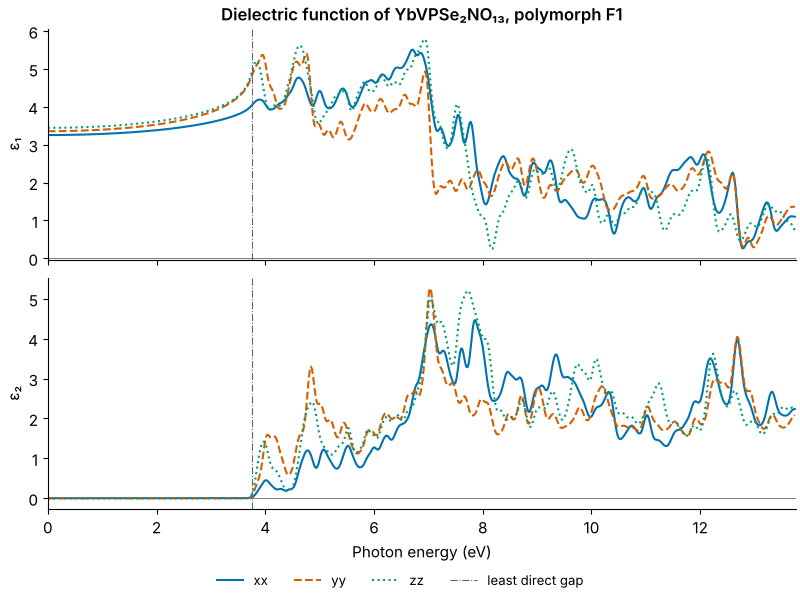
The real (top) and imaginary (bottom) diagonal parts of the dielectric tensor from independent transitions in r²SCAN+rVV10+U, moved up by 1.17 eV to HSE06's gap, smoothed by 0.05 eV.

The table gives the tensor that results, in the axes above, each value as a mean over 0.02 eV. The complex index is n + ik = √ε, the absorption coefficient is α = 4πk/λ, and the reflectance face on is |(√ε − 1)/(√ε + 1)|². In the table n, k and α are those of the mean of the tensor's diagonal, and R is the mean over its three principal polarisations.

| Energy (eV) | ε₁ xx | ε₁ yy | ε₁ zz | ε₁ xy | ε₁ xz | ε₁ yz | ε₂ xx | ε₂ yy | ε₂ zz | ε₂ xy | ε₂ xz | ε₂ yz | n | k | α (1/µm) | R (%) |
| --- | --- | --- | --- | --- | --- | --- | --- | --- | --- | --- | --- | --- | --- | --- | --- | --- |
| 0.0 | 3.26 | 3.36 | 3.45 | -0.01 | -0.02 | 0.16 | 0.00 | 0.00 | 0.00 | 0.00 | 0.00 | 0.00 | 1.831 | 0.000 | 0.00 | 8.6 |
| 0.5 | 3.26 | 3.37 | 3.46 | -0.01 | -0.02 | 0.16 | 0.00 | 0.00 | 0.00 | 0.00 | 0.00 | 0.00 | 1.833 | 0.000 | 0.00 | 8.6 |
| 1.0 | 3.28 | 3.40 | 3.48 | -0.01 | -0.02 | 0.16 | 0.00 | 0.00 | 0.00 | 0.00 | 0.00 | 0.00 | 1.841 | 0.000 | 0.00 | 8.8 |
| 1.5 | 3.32 | 3.45 | 3.53 | -0.01 | -0.01 | 0.17 | 0.00 | 0.00 | 0.00 | 0.00 | 0.00 | 0.00 | 1.854 | 0.000 | 0.00 | 8.9 |
| 2.0 | 3.38 | 3.53 | 3.61 | -0.01 | 0.00 | 0.18 | 0.00 | 0.00 | 0.00 | 0.00 | 0.00 | 0.00 | 1.873 | 0.000 | 0.00 | 9.2 |
| 2.5 | 3.47 | 3.66 | 3.73 | -0.02 | 0.02 | 0.20 | 0.00 | 0.00 | 0.00 | 0.00 | 0.00 | 0.00 | 1.902 | 0.000 | 0.00 | 9.7 |
| 2.8 | 3.54 | 3.77 | 3.83 | -0.02 | 0.04 | 0.22 | 0.00 | 0.00 | 0.00 | 0.00 | 0.00 | 0.00 | 1.927 | 0.000 | 0.00 | 10.0 |
| 2.9 | 3.56 | 3.81 | 3.87 | -0.02 | 0.04 | 0.23 | 0.00 | 0.00 | 0.00 | 0.00 | 0.00 | 0.00 | 1.936 | 0.000 | 0.00 | 10.2 |
| 3.0 | 3.59 | 3.86 | 3.92 | -0.02 | 0.05 | 0.24 | 0.00 | 0.00 | 0.00 | 0.00 | 0.00 | 0.00 | 1.947 | 0.000 | 0.00 | 10.3 |
| 3.1 | 3.63 | 3.92 | 3.97 | -0.02 | 0.06 | 0.25 | 0.00 | 0.00 | 0.00 | 0.00 | 0.00 | 0.00 | 1.959 | 0.000 | 0.00 | 10.5 |
| 3.2 | 3.66 | 3.98 | 4.03 | -0.03 | 0.08 | 0.26 | 0.00 | 0.00 | 0.00 | 0.00 | 0.00 | 0.00 | 1.972 | 0.000 | 0.00 | 10.7 |
| 3.3 | 3.70 | 4.05 | 4.09 | -0.03 | 0.10 | 0.27 | 0.00 | 0.00 | 0.00 | 0.00 | 0.00 | 0.00 | 1.987 | 0.000 | 0.00 | 10.9 |
| 3.4 | 3.75 | 4.14 | 4.18 | -0.03 | 0.12 | 0.29 | 0.00 | 0.00 | 0.00 | 0.00 | 0.00 | 0.00 | 2.005 | 0.000 | 0.00 | 11.2 |
| 3.5 | 3.80 | 4.25 | 4.28 | -0.03 | 0.15 | 0.32 | 0.00 | 0.00 | 0.00 | 0.00 | 0.00 | 0.00 | 2.027 | 0.000 | 0.00 | 11.5 |
| 3.6 | 3.87 | 4.39 | 4.42 | -0.03 | 0.20 | 0.36 | 0.00 | 0.00 | 0.00 | 0.00 | 0.00 | 0.00 | 2.055 | 0.000 | 0.00 | 11.9 |
| 3.7 | 3.95 | 4.60 | 4.64 | -0.02 | 0.28 | 0.44 | 0.00 | 0.00 | 0.00 | 0.00 | 0.00 | 0.00 | 2.098 | 0.000 | 0.00 | 12.5 |
| 3.8 | 4.13 | 5.07 | 5.25 | 0.05 | 0.53 | 0.71 | 0.04 | 0.16 | 0.20 | 0.05 | 0.08 | 0.15 | 2.195 | 0.030 | 1.15 | 13.8 |
| 3.9 | 4.21 | 5.18 | 5.17 | -0.16 | 0.51 | 0.38 | 0.26 | 0.50 | 1.27 | 0.16 | 0.55 | 0.47 | 2.208 | 0.153 | 6.07 | 14.5 |
| 4.0 | 4.18 | 5.62 | 4.37 | -0.27 | 0.16 | 0.35 | 0.60 | 2.04 | 1.68 | -0.05 | 0.88 | 0.58 | 2.198 | 0.328 | 13.29 | 15.1 |
| 4.1 | 3.94 | 4.44 | 3.93 | -0.05 | -0.18 | 0.27 | 0.43 | 1.74 | 0.98 | -0.33 | 0.49 | 0.04 | 2.042 | 0.257 | 10.69 | 12.6 |
| 4.2 | 3.97 | 3.91 | 4.03 | -0.06 | -0.14 | 0.15 | 0.21 | 2.18 | 1.02 | -0.02 | 0.15 | 0.87 | 2.013 | 0.282 | 12.01 | 12.7 |
| 4.3 | 4.10 | 4.13 | 4.08 | -0.14 | -0.02 | -0.16 | 0.34 | 1.17 | 0.53 | 0.13 | 0.23 | 0.42 | 2.032 | 0.168 | 7.31 | 12.1 |
| 4.4 | 4.35 | 4.29 | 4.54 | -0.27 | 0.14 | -0.02 | 0.15 | 0.43 | 0.11 | -0.15 | 0.05 | -0.02 | 2.097 | 0.055 | 2.46 | 12.6 |
| 4.5 | 4.42 | 4.97 | 5.01 | -0.11 | 0.38 | 0.08 | 0.16 | 0.58 | 0.18 | -0.17 | 0.06 | 0.09 | 2.191 | 0.070 | 3.19 | 14.0 |
| 4.6 | 4.90 | 5.33 | 5.73 | -0.14 | 0.79 | -0.12 | 0.67 | 1.56 | 0.92 | -0.42 | 0.60 | 0.02 | 2.317 | 0.227 | 10.57 | 16.2 |
| 4.7 | 4.70 | 5.05 | 5.63 | 0.15 | 0.53 | 0.06 | 0.99 | 1.38 | 1.83 | -0.25 | 1.08 | -0.35 | 2.285 | 0.306 | 14.59 | 16.2 |
| 4.8 | 4.22 | 5.95 | 4.81 | 0.17 | -0.19 | 0.35 | 1.14 | 3.22 | 2.01 | -0.11 | 1.11 | -0.27 | 2.282 | 0.465 | 22.62 | 17.3 |
| 4.9 | 3.96 | 3.17 | 3.95 | -0.26 | -0.68 | 0.17 | 0.74 | 2.57 | 2.72 | 0.06 | 1.04 | 0.41 | 1.988 | 0.506 | 25.11 | 14.6 |
| 5.0 | 4.69 | 4.03 | 3.65 | -0.43 | -0.51 | 0.09 | 0.92 | 2.62 | 1.54 | -0.28 | 0.74 | -0.20 | 2.071 | 0.409 | 20.72 | 14.3 |
| 5.1 | 3.93 | 3.09 | 3.82 | 0.08 | -0.85 | 0.21 | 1.22 | 1.80 | 1.28 | -0.46 | 0.66 | 0.14 | 1.937 | 0.371 | 19.16 | 12.3 |
| 5.2 | 3.96 | 3.28 | 3.97 | 0.22 | -0.79 | 0.20 | 1.04 | 2.48 | 1.19 | -0.33 | 0.26 | -0.12 | 1.973 | 0.398 | 20.97 | 12.9 |
| 5.3 | 4.15 | 3.23 | 4.42 | 0.14 | -0.57 | 0.44 | 0.73 | 1.47 | 1.20 | -0.28 | 0.31 | -0.04 | 2.004 | 0.283 | 15.21 | 12.2 |
| 5.4 | 4.66 | 4.12 | 4.39 | 0.01 | -0.44 | 0.53 | 0.85 | 1.71 | 1.23 | -0.44 | 0.17 | -0.11 | 2.116 | 0.299 | 16.34 | 13.8 |
| 5.5 | 4.67 | 3.31 | 5.15 | 0.70 | 0.08 | 0.81 | 1.17 | 1.44 | 1.55 | -0.04 | 0.63 | 0.27 | 2.118 | 0.327 | 18.25 | 13.8 |
| 5.6 | 4.02 | 3.35 | 3.93 | 0.22 | -0.75 | 0.56 | 0.93 | 1.14 | 1.00 | 0.15 | 0.22 | 0.32 | 1.959 | 0.262 | 14.85 | 11.2 |
| 5.7 | 4.14 | 3.75 | 4.51 | 0.11 | -0.78 | 0.53 | 0.49 | 0.74 | 0.84 | 0.11 | 0.31 | 0.37 | 2.040 | 0.170 | 9.80 | 11.9 |
| 5.8 | 4.46 | 3.94 | 4.59 | 0.22 | -1.00 | 0.25 | 0.63 | 1.00 | 0.94 | -0.13 | 0.18 | 0.27 | 2.092 | 0.204 | 12.00 | 12.8 |
| 5.9 | 4.43 | 3.66 | 3.95 | 0.30 | -1.06 | 0.20 | 1.13 | 1.87 | 1.93 | 0.16 | 0.27 | 0.59 | 2.043 | 0.402 | 24.06 | 13.5 |
| 6.0 | 4.60 | 3.72 | 4.35 | 0.11 | -0.89 | 0.42 | 1.68 | 1.92 | 1.97 | 0.30 | 0.25 | 0.50 | 2.102 | 0.442 | 26.86 | 14.4 |
| 6.1 | 4.90 | 4.44 | 4.97 | 0.02 | -1.39 | 0.39 | 1.18 | 1.76 | 1.59 | 0.06 | -0.18 | 0.61 | 2.211 | 0.342 | 21.11 | 15.0 |
| 6.2 | 4.84 | 4.10 | 4.66 | 0.03 | -0.76 | 0.01 | 1.48 | 2.08 | 1.92 | -0.19 | -0.69 | 0.76 | 2.171 | 0.421 | 26.44 | 15.1 |
| 6.3 | 4.56 | 3.68 | 4.36 | 0.34 | -0.49 | -0.41 | 1.23 | 1.79 | 1.55 | 0.10 | -0.27 | 0.17 | 2.081 | 0.366 | 23.35 | 13.6 |
| 6.4 | 5.10 | 4.02 | 4.72 | 0.31 | -0.69 | 0.04 | 1.68 | 2.04 | 2.03 | 0.21 | -0.26 | -0.05 | 2.192 | 0.437 | 28.35 | 15.5 |
| 6.5 | 4.92 | 4.03 | 4.41 | 0.07 | -0.38 | 0.68 | 1.93 | 1.83 | 1.84 | 0.46 | -0.52 | -0.33 | 2.155 | 0.433 | 28.52 | 15.0 |
| 6.6 | 5.19 | 4.40 | 5.09 | -0.10 | -0.54 | 0.96 | 1.94 | 2.70 | 2.16 | 0.57 | -0.31 | 0.45 | 2.267 | 0.500 | 33.42 | 16.9 |
| 6.7 | 5.74 | 4.18 | 4.91 | -0.08 | -0.49 | 0.54 | 2.15 | 2.11 | 1.80 | -0.17 | -0.33 | 0.21 | 2.268 | 0.446 | 30.29 | 16.5 |
| 6.8 | 4.99 | 3.50 | 5.07 | 0.41 | -0.44 | 0.60 | 2.59 | 2.18 | 2.66 | 0.03 | -0.04 | 0.49 | 2.199 | 0.563 | 38.83 | 16.5 |
| 6.9 | 5.53 | 4.73 | 5.78 | -0.26 | -0.56 | 1.14 | 3.72 | 2.80 | 3.26 | 0.87 | -0.20 | 1.29 | 2.409 | 0.676 | 47.29 | 20.0 |
| 7.0 | 5.27 | 5.66 | 6.41 | -1.34 | -1.43 | 1.47 | 4.48 | 6.39 | 5.47 | 0.06 | -0.31 | 3.48 | 2.619 | 1.039 | 73.75 | 25.1 |
| 7.1 | 4.16 | 2.32 | 4.27 | 0.32 | -0.76 | -1.22 | 4.71 | 5.18 | 5.32 | -0.84 | -1.14 | 2.34 | 2.213 | 1.145 | 82.43 | 24.2 |
| 7.2 | 3.82 | 2.61 | 4.18 | 0.44 | -0.81 | -1.07 | 3.32 | 3.22 | 4.32 | 0.53 | -1.39 | 0.64 | 2.074 | 0.873 | 63.71 | 18.9 |
| 7.3 | 3.07 | 1.75 | 2.79 | -0.60 | 0.45 | -1.01 | 3.86 | 2.90 | 4.12 | 0.30 | -1.13 | 0.60 | 1.866 | 0.972 | 71.91 | 19.7 |
| 7.4 | 3.09 | 2.32 | 2.89 | -0.59 | 0.41 | -1.10 | 2.96 | 2.74 | 3.56 | -0.21 | -0.35 | 0.36 | 1.859 | 0.830 | 62.26 | 16.9 |
| 7.5 | 3.35 | 1.48 | 4.40 | -0.05 | -0.38 | -0.50 | 2.44 | 2.77 | 3.18 | -0.38 | -0.29 | -0.07 | 1.901 | 0.736 | 55.93 | 15.9 |
| 7.6 | 3.48 | 2.23 | 3.51 | -0.61 | 0.25 | -0.72 | 4.63 | 2.31 | 5.05 | 0.29 | -1.36 | 0.26 | 2.014 | 0.992 | 76.41 | 19.9 |
| 7.7 | 3.14 | 1.66 | 3.02 | -0.53 | -0.02 | -0.33 | 3.16 | 2.72 | 5.26 | -0.50 | -0.48 | -0.02 | 1.890 | 0.983 | 76.71 | 18.7 |
| 7.8 | 4.59 | 2.22 | 1.59 | -0.88 | 0.11 | -0.85 | 3.99 | 2.02 | 4.78 | -0.79 | -0.61 | 0.30 | 1.918 | 0.937 | 74.11 | 18.8 |
| 7.9 | 2.20 | 2.49 | 1.21 | 0.02 | 0.77 | -0.13 | 4.02 | 2.04 | 4.56 | -0.68 | -0.36 | -0.33 | 1.734 | 1.020 | 81.70 | 19.1 |
| 8.0 | 1.45 | 1.66 | 0.89 | 0.51 | 0.11 | -0.26 | 4.09 | 2.34 | 3.68 | -0.95 | 0.57 | 0.37 | 1.574 | 1.070 | 86.77 | 19.0 |
| 8.1 | 1.41 | 1.75 | 0.45 | 0.72 | -0.19 | -0.07 | 2.83 | 2.73 | 4.37 | -0.41 | -0.35 | 0.62 | 1.537 | 1.077 | 88.45 | 19.6 |
| 8.2 | 2.16 | 1.57 | 0.00 | 0.42 | -0.13 | -0.69 | 2.41 | 1.73 | 2.45 | -0.02 | -0.04 | 0.14 | 1.373 | 0.801 | 66.56 | 15.4 |
| 8.3 | 2.62 | 2.29 | 1.32 | 0.31 | -0.20 | -0.68 | 2.40 | 1.56 | 1.99 | -0.16 | 0.13 | 0.21 | 1.573 | 0.631 | 53.09 | 11.6 |
| 8.4 | 2.98 | 2.62 | 1.09 | 0.29 | -0.26 | -0.44 | 2.84 | 1.65 | 1.77 | -0.18 | 0.07 | 0.09 | 1.626 | 0.642 | 54.67 | 12.0 |
| 8.5 | 2.10 | 2.02 | 1.64 | 0.39 | -0.34 | -0.80 | 2.69 | 2.07 | 2.06 | -0.09 | -0.04 | 0.11 | 1.565 | 0.727 | 62.61 | 12.9 |
| 8.6 | 1.92 | 2.53 | 1.82 | 0.18 | -0.83 | -0.55 | 2.75 | 1.88 | 2.00 | 0.11 | -0.06 | -0.06 | 1.602 | 0.690 | 60.13 | 12.4 |
| 8.7 | 1.92 | 2.66 | 2.13 | -0.12 | -0.58 | -0.73 | 3.42 | 3.12 | 2.86 | -0.47 | -1.06 | -0.04 | 1.744 | 0.898 | 79.17 | 16.4 |
| 8.8 | 1.39 | 1.69 | 1.38 | 0.72 | -0.04 | -0.67 | 2.32 | 1.82 | 2.18 | -0.16 | -0.64 | -0.39 | 1.427 | 0.739 | 65.87 | 12.0 |
| 8.9 | 2.68 | 2.82 | 2.36 | 0.64 | -0.20 | -0.58 | 2.24 | 1.95 | 1.63 | 0.31 | -0.53 | -0.42 | 1.715 | 0.566 | 51.02 | 10.6 |
| 9.0 | 2.22 | 2.34 | 2.31 | 0.19 | -0.06 | -0.34 | 2.94 | 2.90 | 2.35 | 0.57 | -0.50 | -0.71 | 1.711 | 0.797 | 72.70 | 14.0 |
| 9.1 | 2.28 | 1.48 | 2.23 | 0.11 | -0.08 | 0.01 | 3.35 | 2.53 | 2.22 | 0.35 | -0.39 | -0.70 | 1.636 | 0.825 | 76.05 | 14.1 |
| 9.2 | 2.62 | 1.97 | 2.58 | -0.19 | -0.28 | 0.32 | 2.50 | 1.74 | 2.09 | 0.12 | -0.36 | -0.23 | 1.671 | 0.631 | 58.88 | 11.3 |
| 9.3 | 2.53 | 1.90 | 1.95 | 0.15 | -0.37 | 0.07 | 3.41 | 2.14 | 2.73 | -0.32 | -0.79 | 0.18 | 1.674 | 0.825 | 77.72 | 14.2 |
| 9.4 | 1.20 | 1.71 | 1.71 | 0.44 | 0.17 | -0.37 | 3.46 | 1.70 | 2.10 | 0.16 | -0.67 | 0.01 | 1.485 | 0.815 | 77.66 | 13.2 |
| 9.5 | 1.67 | 2.13 | 2.59 | -0.04 | -0.11 | -0.37 | 3.00 | 1.85 | 1.95 | 0.40 | -0.60 | -0.25 | 1.619 | 0.699 | 67.33 | 12.0 |
| 9.6 | 1.35 | 2.30 | 2.92 | -0.06 | 0.02 | -0.24 | 2.92 | 1.80 | 2.46 | -0.14 | -0.56 | -0.41 | 1.649 | 0.726 | 70.60 | 13.0 |
| 9.7 | 1.23 | 2.39 | 2.72 | 0.26 | 0.03 | -0.06 | 2.94 | 1.99 | 3.46 | -0.03 | -0.82 | -0.48 | 1.676 | 0.835 | 82.05 | 14.9 |
| 9.8 | 1.08 | 1.99 | 1.88 | 0.25 | 0.09 | 0.21 | 2.51 | 2.43 | 3.10 | 0.02 | -0.60 | -0.64 | 1.549 | 0.865 | 85.93 | 14.8 |
| 9.9 | 0.97 | 2.03 | 1.67 | 0.35 | 0.42 | 0.39 | 2.23 | 1.89 | 3.30 | 0.11 | -0.77 | -0.40 | 1.497 | 0.827 | 82.95 | 14.1 |
| 10.0 | 1.49 | 2.55 | 2.06 | 0.30 | 0.46 | 0.57 | 1.91 | 2.10 | 2.61 | 0.30 | -0.54 | -0.03 | 1.587 | 0.695 | 70.48 | 12.2 |
| 10.1 | 1.50 | 2.20 | 1.00 | 0.02 | 0.36 | 0.05 | 2.42 | 2.70 | 3.74 | 0.65 | -0.53 | -0.04 | 1.567 | 0.943 | 96.50 | 16.3 |
| 10.2 | 1.62 | 1.95 | 0.87 | -0.28 | 0.38 | 0.32 | 2.33 | 2.95 | 2.88 | 0.16 | -0.40 | -0.10 | 1.512 | 0.898 | 92.86 | 15.7 |
| 10.3 | 1.52 | 1.24 | 1.43 | 0.06 | 0.03 | 0.25 | 2.62 | 2.23 | 2.38 | 0.24 | -0.61 | 0.09 | 1.447 | 0.834 | 87.05 | 13.3 |
| 10.4 | 0.32 | 1.16 | 0.66 | -0.22 | 0.88 | 0.35 | 2.29 | 2.00 | 2.66 | 0.14 | -0.71 | 0.07 | 1.253 | 0.925 | 97.53 | 16.3 |
| 10.5 | 1.07 | 1.57 | 1.16 | -0.06 | 0.78 | 0.48 | 1.40 | 1.71 | 1.92 | 0.00 | -0.24 | 0.27 | 1.298 | 0.646 | 68.72 | 10.7 |
| 10.6 | 1.55 | 1.67 | 1.08 | 0.06 | 0.62 | 0.04 | 1.59 | 1.87 | 2.13 | 0.11 | -0.10 | 0.53 | 1.375 | 0.676 | 72.67 | 10.4 |
| 10.7 | 1.70 | 1.84 | 1.41 | -0.13 | 0.67 | -0.07 | 1.81 | 1.71 | 1.96 | 0.00 | -0.03 | 0.37 | 1.433 | 0.637 | 69.08 | 10.0 |
| 10.8 | 1.43 | 1.74 | 1.21 | -0.09 | 0.53 | -0.10 | 1.73 | 1.69 | 1.92 | -0.05 | -0.10 | 0.28 | 1.371 | 0.650 | 71.11 | 9.9 |
| 10.9 | 1.60 | 1.98 | 1.75 | -0.02 | 0.65 | -0.04 | 1.50 | 1.62 | 1.88 | -0.16 | 0.10 | 0.21 | 1.452 | 0.575 | 63.52 | 8.8 |
| 11.0 | 1.94 | 2.26 | 2.00 | 0.07 | 0.46 | -0.02 | 2.29 | 2.43 | 2.23 | 0.02 | 0.52 | 0.18 | 1.609 | 0.721 | 80.35 | 12.1 |
| 11.1 | 1.13 | 1.46 | 1.72 | -0.16 | 0.03 | 0.07 | 1.57 | 1.98 | 2.52 | -0.36 | 0.20 | 0.27 | 1.399 | 0.723 | 81.38 | 10.8 |
| 11.2 | 1.68 | 1.64 | 1.68 | 0.25 | 0.23 | -0.14 | 1.50 | 1.94 | 2.98 | -0.22 | 0.16 | 0.56 | 1.480 | 0.722 | 81.98 | 11.3 |
| 11.3 | 1.72 | 1.75 | 0.73 | 0.20 | 0.05 | -0.37 | 1.37 | 1.62 | 2.67 | -0.02 | 0.26 | 0.39 | 1.369 | 0.688 | 78.81 | 11.0 |
| 11.4 | 2.09 | 1.88 | 0.78 | 0.15 | -0.08 | -0.48 | 1.26 | 1.74 | 1.88 | -0.03 | 0.02 | 0.22 | 1.389 | 0.585 | 67.61 | 9.7 |
| 11.5 | 2.42 | 2.02 | 1.26 | 0.15 | 0.09 | -0.31 | 1.62 | 2.01 | 1.93 | -0.12 | -0.02 | 0.17 | 1.509 | 0.614 | 71.53 | 10.2 |
| 11.6 | 2.31 | 1.74 | 1.12 | 0.27 | 0.07 | -0.44 | 1.71 | 1.79 | 1.88 | -0.17 | 0.01 | 0.21 | 1.451 | 0.618 | 72.61 | 10.2 |
| 11.7 | 2.57 | 1.86 | 1.31 | 0.33 | 0.08 | -0.47 | 1.79 | 1.65 | 1.55 | -0.05 | 0.11 | 0.00 | 1.491 | 0.559 | 66.27 | 9.3 |
| 11.8 | 2.69 | 2.32 | 1.76 | 0.40 | -0.05 | -0.42 | 1.91 | 1.44 | 1.51 | 0.04 | 0.12 | 0.15 | 1.586 | 0.511 | 61.09 | 9.0 |
| 11.9 | 2.45 | 2.38 | 1.74 | 0.36 | -0.19 | -0.71 | 2.61 | 2.16 | 1.96 | 0.24 | -0.14 | -0.20 | 1.631 | 0.687 | 82.88 | 12.1 |
| 12.0 | 2.63 | 2.22 | 2.02 | 0.22 | -0.12 | -0.61 | 2.26 | 1.75 | 1.52 | 0.14 | -0.08 | -0.21 | 1.618 | 0.570 | 69.28 | 9.9 |
| 12.1 | 2.87 | 2.76 | 2.78 | 0.29 | -0.28 | -0.75 | 3.14 | 1.93 | 2.26 | 0.01 | -0.25 | -0.44 | 1.806 | 0.677 | 83.05 | 13.2 |
| 12.2 | 1.76 | 2.82 | 2.24 | 0.55 | -0.07 | -0.51 | 3.55 | 2.86 | 3.78 | 0.24 | -0.70 | -1.17 | 1.783 | 0.952 | 117.73 | 17.3 |
| 12.3 | 1.19 | 2.02 | 0.57 | 0.37 | 0.56 | 0.57 | 3.06 | 2.99 | 3.19 | 0.20 | -0.40 | -0.88 | 1.515 | 1.017 | 126.75 | 18.4 |
| 12.4 | 1.25 | 2.16 | 0.79 | 0.51 | 0.44 | 0.43 | 2.49 | 3.00 | 2.49 | 0.52 | -0.04 | -0.32 | 1.485 | 0.896 | 112.60 | 15.6 |
| 12.5 | 1.70 | 1.71 | 0.98 | 0.39 | 0.24 | 0.42 | 2.31 | 2.76 | 2.18 | 0.42 | -0.10 | -0.21 | 1.464 | 0.824 | 104.44 | 13.6 |
| 12.6 | 2.70 | 2.68 | 1.29 | 0.65 | 0.38 | 0.59 | 2.87 | 3.07 | 2.79 | 0.94 | 0.01 | -0.20 | 1.715 | 0.848 | 108.27 | 15.7 |
| 12.7 | 0.59 | 0.87 | 0.44 | -0.37 | 0.27 | 0.43 | 4.41 | 4.47 | 2.46 | 1.10 | -0.04 | 0.48 | 1.495 | 1.265 | 162.88 | 23.1 |
| 12.8 | 0.26 | 0.21 | 0.54 | -0.34 | 0.31 | 0.03 | 2.64 | 2.71 | 1.85 | 0.45 | -0.10 | 0.31 | 1.174 | 1.021 | 132.44 | 18.3 |
| 12.9 | 0.53 | 0.89 | 0.98 | 0.00 | 0.43 | 0.06 | 2.43 | 2.74 | 1.82 | 0.70 | 0.04 | 0.24 | 1.277 | 0.912 | 119.25 | 15.1 |
| 13.0 | 0.52 | 0.21 | 0.85 | -0.53 | 0.24 | -0.02 | 1.85 | 1.98 | 2.00 | 0.36 | 0.10 | 0.13 | 1.127 | 0.862 | 113.64 | 15.0 |
| 13.1 | 1.02 | 0.50 | 0.83 | -0.54 | 0.28 | -0.11 | 1.82 | 1.89 | 1.58 | 0.42 | 0.03 | 0.14 | 1.164 | 0.757 | 100.46 | 12.3 |
| 13.2 | 1.49 | 1.02 | 1.33 | -0.48 | 0.38 | -0.09 | 2.01 | 1.66 | 1.65 | 0.14 | 0.25 | 0.07 | 1.317 | 0.673 | 90.01 | 10.1 |
| 13.3 | 1.29 | 1.14 | 1.47 | -0.37 | 0.32 | -0.09 | 2.86 | 2.16 | 2.16 | 0.18 | 0.46 | 0.18 | 1.418 | 0.844 | 113.72 | 13.5 |
| 13.4 | 0.55 | 0.75 | 1.15 | -0.61 | -0.11 | -0.28 | 2.15 | 1.88 | 1.98 | 0.18 | 0.37 | 0.12 | 1.220 | 0.821 | 111.46 | 13.7 |
| 13.5 | 0.86 | 1.01 | 1.18 | -0.43 | -0.13 | -0.23 | 2.04 | 1.75 | 2.36 | -0.03 | 0.18 | -0.10 | 1.286 | 0.797 | 109.04 | 12.7 |
| 13.6 | 1.01 | 1.26 | 0.94 | -0.38 | -0.08 | -0.06 | 2.01 | 1.79 | 2.20 | -0.05 | 0.07 | 0.01 | 1.292 | 0.774 | 106.75 | 12.0 |
| 13.7 | 1.09 | 1.35 | 0.86 | -0.44 | -0.09 | -0.32 | 2.31 | 2.07 | 2.43 | -0.12 | 0.19 | 0.06 | 1.345 | 0.844 | 117.13 | 13.9 |
| 14.0 | 0.89 | 1.01 | 1.01 | -0.16 | -0.02 | -0.01 | 1.86 | 2.09 | 1.99 | 0.07 | -0.08 | -0.17 | 1.260 | 0.785 | 111.40 | 12.0 |
| 14.5 | 0.75 | 0.84 | 0.64 | -0.08 | -0.08 | -0.10 | 2.06 | 1.75 | 1.78 | -0.11 | -0.20 | -0.24 | 1.171 | 0.795 | 116.86 | 12.4 |
| 15.0 | 0.63 | 1.02 | 0.67 | -0.20 | 0.26 | 0.04 | 1.64 | 1.98 | 1.58 | -0.03 | -0.16 | -0.07 | 1.156 | 0.750 | 114.02 | 11.7 |
| 15.5 | 0.72 | 0.67 | 0.68 | 0.15 | -0.03 | 0.38 | 1.62 | 1.57 | 1.56 | -0.03 | -0.04 | -0.07 | 1.100 | 0.721 | 113.24 | 11.3 |
| 16.0 | 0.91 | 0.89 | 1.00 | 0.06 | 0.06 | 0.22 | 1.52 | 1.50 | 1.56 | 0.05 | 0.06 | 0.08 | 1.167 | 0.654 | 106.03 | 9.1 |
| 16.5 | 1.02 | 0.92 | 0.97 | 0.02 | 0.01 | 0.15 | 1.58 | 1.59 | 1.61 | 0.06 | 0.13 | -0.03 | 1.191 | 0.669 | 111.93 | 9.3 |
| 17.0 | 0.80 | 0.76 | 1.09 | 0.09 | 0.07 | 0.36 | 1.83 | 1.71 | 1.92 | -0.06 | -0.10 | 0.12 | 1.205 | 0.754 | 129.90 | 11.7 |
| 17.5 | 0.87 | 0.94 | 0.62 | 0.10 | 0.07 | 0.09 | 1.71 | 1.90 | 1.71 | -0.09 | -0.04 | 0.12 | 1.174 | 0.754 | 133.65 | 11.4 |
| 18.0 | 0.98 | 0.68 | 0.89 | 0.00 | 0.03 | -0.06 | 2.12 | 1.74 | 1.91 | -0.04 | 0.04 | 0.22 | 1.216 | 0.791 | 144.33 | 12.2 |
| 18.5 | 0.47 | 0.60 | 0.57 | 0.02 | -0.02 | 0.04 | 1.81 | 1.56 | 1.72 | 0.12 | -0.03 | 0.04 | 1.079 | 0.786 | 147.38 | 12.6 |
| 19.0 | 0.16 | 0.47 | 0.12 | -0.09 | 0.08 | -0.01 | 1.61 | 1.46 | 1.55 | 0.07 | -0.07 | 0.05 | 0.950 | 0.809 | 155.80 | 14.8 |
| 19.5 | 0.26 | 0.63 | 0.29 | -0.05 | 0.06 | -0.01 | 1.59 | 1.68 | 1.61 | 0.02 | -0.11 | 0.12 | 1.016 | 0.800 | 158.06 | 13.7 |
| 20.0 | 0.20 | 0.28 | 0.26 | -0.04 | 0.19 | 0.00 | 1.38 | 1.42 | 1.36 | 0.00 | -0.12 | 0.12 | 0.909 | 0.762 | 154.56 | 14.0 |
| 20.5 | 0.34 | 0.31 | 0.17 | -0.03 | 0.10 | -0.13 | 1.31 | 1.23 | 1.34 | 0.03 | 0.03 | 0.12 | 0.894 | 0.723 | 150.23 | 13.1 |
| 21.0 | 0.30 | 0.32 | 0.11 | -0.04 | 0.09 | -0.10 | 1.29 | 1.25 | 1.21 | 0.01 | 0.03 | 0.00 | 0.871 | 0.717 | 152.71 | 13.5 |
| 21.5 | 0.26 | 0.40 | 0.29 | -0.01 | 0.05 | -0.07 | 1.14 | 1.13 | 0.98 | -0.06 | 0.02 | 0.00 | 0.849 | 0.639 | 139.20 | 11.3 |
| 22.0 | 0.28 | -0.08 | 0.15 | 0.02 | 0.12 | -0.37 | 2.12 | 1.71 | 1.89 | -0.63 | 0.81 | -0.30 | 1.007 | 0.947 | 211.16 | 19.4 |
| 22.5 | 0.13 | 0.08 | 0.13 | 0.07 | 0.02 | -0.04 | 1.05 | 1.12 | 1.10 | 0.04 | 0.04 | 0.03 | 0.778 | 0.699 | 159.50 | 14.8 |
| 23.0 | 0.11 | 0.08 | 0.09 | 0.00 | 0.07 | -0.07 | 0.99 | 1.02 | 1.03 | 0.05 | 0.02 | 0.04 | 0.746 | 0.680 | 158.40 | 15.0 |
| 23.5 | 0.19 | 0.12 | 0.15 | -0.01 | 0.03 | -0.02 | 0.92 | 0.85 | 0.95 | 0.03 | 0.03 | 0.00 | 0.734 | 0.618 | 147.29 | 13.4 |
| 24.0 | 0.14 | 0.20 | 0.09 | -0.04 | 0.03 | -0.05 | 0.84 | 0.84 | 0.81 | 0.03 | 0.04 | 0.02 | 0.700 | 0.590 | 143.63 | 13.6 |
| 24.5 | 0.13 | 0.16 | 0.11 | -0.04 | 0.00 | -0.03 | 0.86 | 0.77 | 0.70 | 0.01 | 0.05 | 0.03 | 0.681 | 0.572 | 141.98 | 13.7 |
| 25.0 | 0.22 | 0.20 | 0.15 | 0.00 | 0.00 | -0.04 | 0.67 | 0.71 | 0.64 | 0.03 | 0.01 | 0.06 | 0.665 | 0.506 | 128.16 | 12.2 |

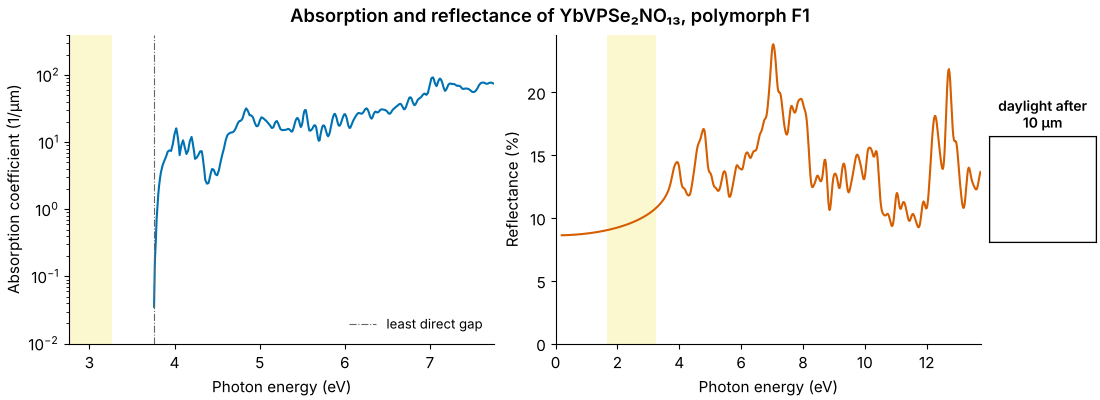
The absorption coefficient of the mean permittivity (left), and the reflectance face on as a mean over polarisations, smoothed by 0.05 eV (middle), moved up by 1.17 eV to HSE06's gap. Yellow marks the visible range. The square is the colour of daylight after 10 µm of the crystal, with no loss to reflection.

Daylight that has passed 10 µm of the crystal has the CIELAB coordinates L* 100, a* 0, b* 0, which is colourless. With no shift it has L* 99, a* -27, b* 89, which is yellow. Daylight and the eye are the CIE's standards, D65 and the observer of 1931. Excitons, which are left out, absorb below the gap, and so could colour it.

These are the most prominent peaks of the mean ε₂ between bands below 14 eV, after smoothing by 0.1 eV. The shares are those of the transitions within 0.25 eV of each, by the shells on which they start and end.

| Energy (eV) | ε₂ | Largest shares |
| --- | --- | --- |
| 4.04 | 0.94 | O p → V d 70% and O p → O p 15% |
| 4.84 | 1.97 | O p → V d 59%, O p → O p 17% and O p → Yb f 8% |
| 7.06 | 4.36 | O p → O p 30%, O p → V d 28% and O p → N p 11% |
| 7.80 | 3.68 | O p → O p 27%, O p → V d 21% and O p → Se p 20% |
| 10.14 | 2.68 | O p → Yb d 21%, O p → O p 20% and O p → V d 12% |
| 12.68 | 3.11 | O p → O p 25%, O p → Yb d 13% and O p → Se p 10% |

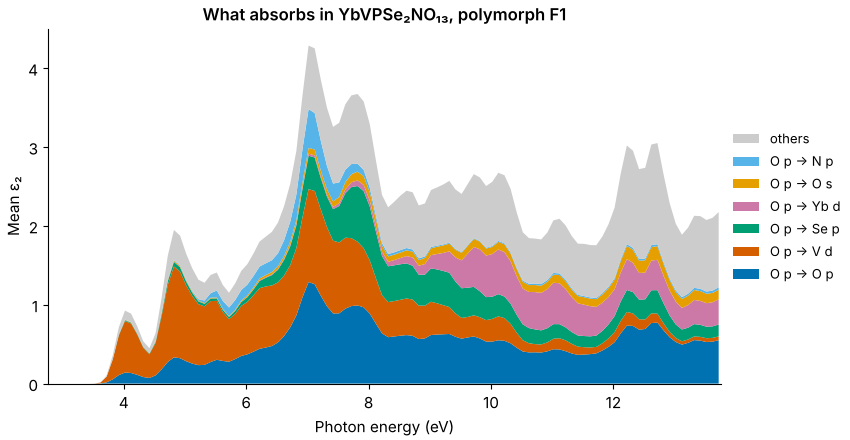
The mean ε₂, moved up by 1.17 eV to HSE06's gap, smoothed by 0.1 eV and split by the shells on which its transitions start and end. The shares are those at the coarser mesh's points, by the states' weights in the atoms' spheres.

#### Energy loss and films

A fast electron loses energy in proportion to −Im(1/ε), which peaks at a plasmon, where ε₁ passes through zero. A peak at which ε₁ stays far from zero comes from transitions between bands, and the main plasmon can lie above the range shown. Local fields, which are left out, move such peaks, and transitions above 30 eV count here only by their static part. The curve is highest near the end of its range, and isn't reliable there, since local fields can damp such a rise strongly and the calculated bands are running out.

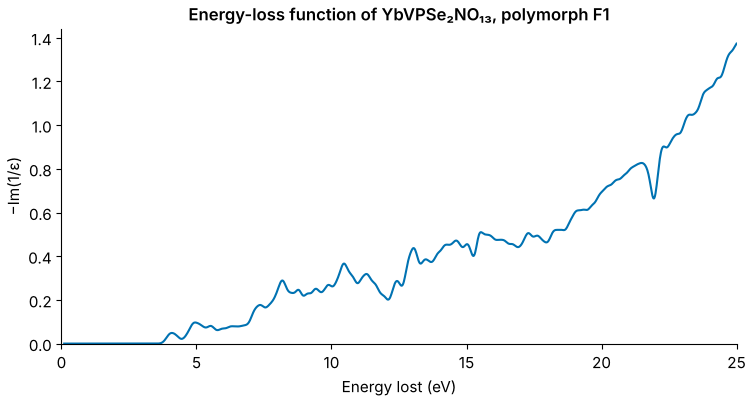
The loss function of the mean permittivity, as fast electrons would see it at small angles, moved up by 1.17 eV to HSE06's gap, smoothed by 0.1 eV.

| Peak (eV) | −Im(1/ε) | ε₁ there | ε₂ there |
| --- | --- | --- | --- |
| 10.46 | 0.37 | 1.00 | 1.79 |
| 21.48 | 0.83 | 0.29 | 1.10 |

A free-standing film of thickness d passes the share |(1 − r²) e^(iδ) / (1 − r² e^(2iδ))|² of the light, with r = (√ε − 1)/(√ε + 1) and δ = 2π √ε d/λ. The table gives it in %, for the mean permittivity.

| Wavelength (nm) | 50 nm | 200 nm | 1000 nm |
| --- | --- | --- | --- |
| 193 | 16.3 | 0.2 | 0.0 |
| 248 | 30.0 | 1.2 | 0.0 |
| 355 | 64.2 | 74.0 | 64.9 |
| 405 | 65.9 | 97.6 | 70.7 |
| 486 | 70.2 | 68.7 | 90.4 |
| 589 | 75.7 | 79.2 | 71.9 |
| 656 | 78.7 | 92.6 | 77.2 |
| 1064 | 89.8 | 77.8 | 70.5 |
| 1550 | 94.8 | 70.7 | 73.9 |
| 2500 | 97.9 | 79.2 | 70.9 |

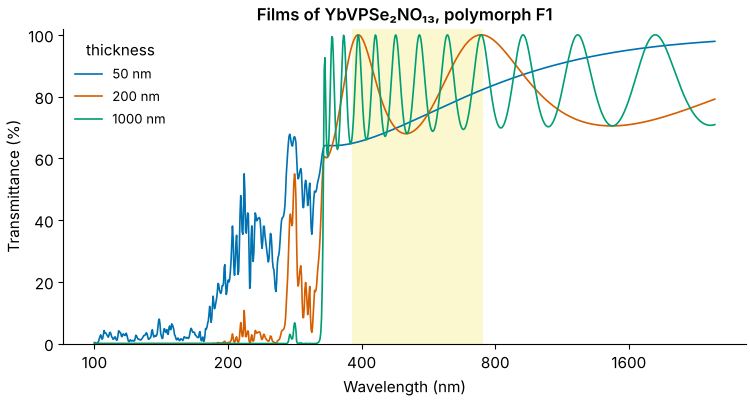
The transmittance of free-standing films of fine grains, with their interference fringes, moved up by 1.17 eV to HSE06's gap. Yellow marks the visible range.

#### Refractive index

Under the gap the principal indices are the roots of the tensor's eigenvalues, and the birefringence is the greatest less the least. The lattice's part, which lowers the index in the infrared, is left out.

| Wavelength (nm) | Least | Middle | Greatest | Mean | Birefringence |
| --- | --- | --- | --- | --- | --- |
| 355 | 1.928 | 2.002 | 2.141 | 2.023 | 0.213 |
| 405 | 1.892 | 1.926 | 2.041 | 1.953 | 0.149 |
| 486 | 1.861 | 1.876 | 1.979 | 1.905 | 0.119 |
| 589 | 1.841 | 1.847 | 1.945 | 1.878 | 0.104 |
| 656 | 1.833 | 1.837 | 1.933 | 1.868 | 0.100 |
| 1064 | 1.812 | 1.815 | 1.904 | 1.844 | 0.093 |
| 1550 | 1.804 | 1.810 | 1.896 | 1.837 | 0.092 |
| 2500 | 1.801 | 1.806 | 1.891 | 1.833 | 0.091 |
| 5000 | 1.799 | 1.805 | 1.889 | 1.831 | 0.091 |

The Abbe number is (n₅₈₉ − 1)/(n₄₈₆ − n₆₅₆) = 0.8779/0.03766 = 23. Infrared phonons and excitons, which are missing, would both lower it.

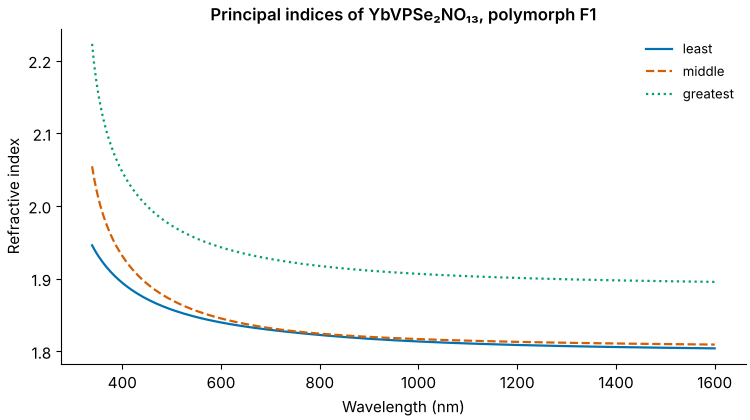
The three principal refractive indices where the crystal doesn't absorb by direct transitions, moved up by 1.17 eV to HSE06's gap. The lattice's part is left out.

Up to 2.82 eV the mean permittivity fits Sellmeier's form n² = 2.2994 + 1.0533 λ²/(λ² − 0.04973), with λ in µm, and misses by 3.0e-04 as a root mean square. From it come the group index, n − λ dn/dλ, and the dispersion of the group velocity, λ³/(2πc²) d²n/dλ². The lattice's part, which turns the dispersion negative in the infrared, is left out.

| Wavelength (nm) | Index | Group index | Dispersion (fs²/mm) |
| --- | --- | --- | --- |
| 486 | 1.906 | 2.093 | 638 |
| 589 | 1.879 | 1.988 | 413 |
| 656 | 1.868 | 1.952 | 337 |
| 1064 | 1.844 | 1.872 | 164 |
| 1550 | 1.837 | 1.849 | 105 |
| 2500 | 1.833 | 1.838 | 62 |

#### As a solar absorber

A film of thickness d with a mirror behind it absorbs the share 1 − exp(−2αd) of each energy in the standard spectrum AM1.5G (ASTM G173, 1000 W/m²), which gives its short-circuit current J. Its dark current is taken as the emission of a perfect absorber with its gap of 3.7453 eV, without spin–orbit coupling, at 300 K: J₀ = 2πq (kT)³ (x² + 2x + 2) exp(−x)/(h³c²) = 7.03e-57 mA/cm², with q the electron's charge and x the gap over kT. So a weak edge lowers the current, and isn't allowed to raise the open-circuit voltage, V = kT ln(J/J₀ + 1)/q. The efficiency is the greatest power on the diode's curve, J × V × the fill factor, over the sunlight's. All the sunlight above the gap would give 0.1 mA/cm² and 0.4%, which is Shockley and Queisser's limit. Defects, reflection and transport are left out.

| Thickness (nm) | J (mA/cm²) | Share of the light above the gap (%) | V (V) | Fill factor | Efficiency (%) |
| --- | --- | --- | --- | --- | --- |
| 50 | 0.03 | 25 | 3.255 | 0.954 | 0.1 |
| 100 | 0.05 | 39 | 3.266 | 0.954 | 0.2 |
| 200 | 0.07 | 54 | 3.274 | 0.954 | 0.2 |
| 500 | 0.09 | 68 | 3.280 | 0.954 | 0.3 |
| 1000 | 0.10 | 75 | 3.283 | 0.954 | 0.3 |
| 2000 | 0.11 | 81 | 3.285 | 0.954 | 0.3 |
| 5000 | 0.11 | 86 | 3.287 | 0.954 | 0.4 |

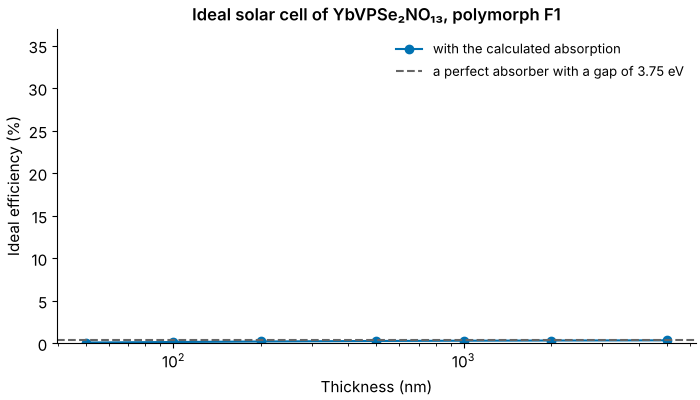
An ideal solar cell's efficiency against the film's thickness, with two passes of the light and a perfect absorber's dark current.

#### Error bars

Each value was found again from the coarser mesh's spectrum, and with the gap raised by its own error bar. Its error bar is the root of the sum of the two changes' squares. That covers the sampling of the Brillouin zone alone. The last column has each value with r²SCAN+rVV10+U's own gap, and so shows how much it hangs on the functional. Neither covers excitons, local fields or the lattice's motion.

|  | Finer mesh | Coarser mesh | Gap raised by its error bar | ± | With no shift |
| --- | --- | --- | --- | --- | --- |
| Mean electronic permittivity after the shift | 3.352 | 3.353 | 3.350 | 0.002 | 3.711 |
| Least principal permittivity | 3.233 | 3.233 | 3.231 | 0.002 | 3.565 |
| Greatest principal permittivity | 3.567 | 3.567 | 3.565 | 0.003 | 3.985 |
| Mean index at 589 nm | 1.8779 | 1.8781 | 1.8771 | 0.0009 | 2.0288 |
| Birefringence at 589 nm without local fields | 0.1043 | 0.1038 | 0.1041 | 0.0006 | 0.1780 |
| Abbe number | 23.3 | 23.3 | 23.4 | 0.1 | – |
| Energy at which absorption first reaches 1 per µm (eV) | 3.796 | 3.810 | 3.806 | 0.017 | 2.636 |
| Absorption 0.5 eV above the least direct gap (1/µm) | 5.86 | 5.44 | 5.84 | 0.42 | 4.15 |
| Absorption 1 eV above the least direct gap (1/µm) | 20.55 | 20.28 | 20.61 | 0.27 | 15.33 |
| Ideal solar efficiency of a 500 nm film (%) | 0.28 | 0.24 | 0.26 | 0.05 | 9.67 |
| Ideal solar efficiency of a 2 µm film (%) | 0.34 | 0.28 | 0.31 | 0.07 | 10.34 |
| Solar limit of a perfect absorber with the same gap (%) | 0.42 | 0.42 | 0.39 | 0.03 | 11.14 |
| Reflectance at 589 nm (%) | 9.31 | 9.31 | 9.29 | 0.01 | 11.54 |

The error bar of HSE06's gaps is the 0.0090 eV between its two meshes, and covers the mesh alone.

#### Limits

The filling of the f shell comes from one start, and other fillings weren't searched here.

The shift rests on HSE06. Another hybrid can give another gap, which the error bars don't cover.

Local fields differ between the axes, so they can change the birefringence by far more than its error bar here. A self-consistent response to a field includes them, and this spectrum doesn't.

Transitions within an open shell (d–d or f–f), which are weak but can set a crystal's colour, aren't described by independent electrons. Nor are the multiplets and the pull of a hole left in such a shell, so an edge that starts on one is rough.

HSE06's gap may not have fully settled, since a run with more cycles gives a slightly different one. The error bars don't cover that.



Further known sources of error: the limited number of empty bands.

## Carrier masses of YbVPSe2NO13 (F1)

The bands are VASP's, in r²SCAN, with a Hubbard U where the polymorph has one.

The values are those of state F1-1, which stands for the polymorph.

### The bands

The cell, in Å, is the one relaxed in r²SCAN+rVV10, with 19 atoms. Tensors below are in its Cartesian frame, directions in square brackets are the nearest short multiples of its vectors, within 8°, and k-points are fractions of its reciprocal vectors.

```
    5.0882     0.0031    -0.0136
    1.3233     6.8660    -0.0105
    2.2805    -0.4344     7.3751
```

The density was found in r²SCAN+U without spin–orbit coupling, in VASP, with plane waves to 500 eV on a 6×4×4 mesh. rVV10, which serves the forces, is left out. The density didn't settle in a first try, of 100 steps, which the time below includes. The last run stopped on the change in energy, with the density's residual still at 0.088. U − J is 5.1 eV on Yb f, as fixed by matching HSE06's moment in this compound. The moments were started parallel, which needn't be the lowest order, and the cell ended with 1.0 μB. That state is kept at every temperature. That parts the two spins' edges by 8 meV for holes and 1 meV for electrons. Once heat disorders the moments both spins would count alike, which can double a band's effective density of states and add up to (k/e) ln 2 to the size of its Seebeck coefficient.

VASP printed these iterations, with the energy, its change and the residuals:

```
       N       E                     dE             d eps       ncg     rms          rms(c)
DAV:   1     0.173396572348E+04    0.17340E+04   -0.64424E+04 33818   0.507E+03
DAV:   2     0.142812793218E+03   -0.15912E+04   -0.14376E+04 35728   0.135E+03
DAV:   3    -0.229159260276E+03   -0.37197E+03   -0.35341E+03 35718   0.385E+02
DAV:   4    -0.271869698405E+03   -0.42710E+02   -0.41955E+02 32360   0.118E+02
DAV:   5    -0.276868382809E+03   -0.49987E+01   -0.49465E+01 36040   0.359E+01
DAV:   6    -0.278570925055E+03   -0.17025E+01   -0.16814E+01 37040   0.177E+01    0.808E+01
DAV:   7    -0.225639038820E+03    0.52932E+02   -0.99756E+00 33320   0.391E+01    0.790E+01
DAV:   8    -0.212700280094E+03    0.12939E+02   -0.99892E+00 36624   0.563E+01    0.649E+01
DAV:   9    -0.212986922224E+03   -0.28664E+00   -0.45304E+01 35088   0.186E+02    0.132E+02
DAV:  10    -0.215246122864E+03   -0.22592E+01   -0.14204E+01 32304   0.260E+01    0.647E+01
DAV:  11    -0.211543224069E+03    0.37029E+01   -0.33874E+00 36768   0.294E+01    0.543E+01
DAV:  12    -0.215548700413E+03   -0.40055E+01   -0.54126E+00 35512   0.386E+01    0.569E+01
DAV:  13    -0.214629287447E+03    0.91941E+00   -0.15520E+00 36440   0.231E+01    0.553E+01
DAV:  14    -0.213863560100E+03    0.76573E+00   -0.11129E+00 36016   0.181E+01    0.538E+01
DAV:  15    -0.213798299304E+03    0.65261E-01   -0.41046E-01 35664   0.338E+00    0.527E+01
DAV:  16    -0.213515127385E+03    0.28317E+00   -0.54978E-02 36440   0.254E+00    0.508E+01
DAV:  17    -0.209149366746E+03    0.43658E+01   -0.38038E+00 36544   0.422E+01    0.339E+01
DAV:  18    -0.208605979822E+03    0.54339E+00   -0.90414E-01 36168   0.142E+01    0.265E+01
DAV:  19    -0.208167047791E+03    0.43893E+00   -0.45946E-01 36552   0.161E+01    0.265E+01
DAV:  20    -0.208100915454E+03    0.66132E-01   -0.23805E-01 35384   0.448E+00    0.274E+01
DAV:  21    -0.208037635758E+03    0.63280E-01   -0.71290E-02 37080   0.473E+00    0.262E+01
DAV:  22    -0.208050384146E+03   -0.12748E-01   -0.29209E-02 34528   0.326E+00    0.270E+01
DAV:  23    -0.207988856149E+03    0.61528E-01   -0.13334E-01 35160   0.818E+00    0.294E+01
DAV:  24    -0.207989324597E+03   -0.46845E-03   -0.57129E-02 34880   0.233E+00    0.299E+01
DAV:  25    -0.207990627154E+03   -0.13026E-02   -0.62942E-03 35880   0.982E-01    0.301E+01
DAV:  26    -0.207988908374E+03    0.17188E-02   -0.27687E-03 36176   0.635E-01    0.305E+01
DAV:  27    -0.207991029726E+03   -0.21214E-02   -0.13676E-03 34112   0.117E+00    0.317E+01
DAV:  28    -0.208019696165E+03   -0.28666E-01   -0.43957E-02 35584   0.679E+00    0.377E+01
DAV:  29    -0.208054239828E+03   -0.34544E-01   -0.55907E-02 35320   0.386E+00    0.398E+01
DAV:  30    -0.208068137883E+03   -0.13898E-01   -0.19919E-02 35432   0.168E+00    0.416E+01
DAV:  31    -0.208075267306E+03   -0.71294E-02   -0.22924E-03 36984   0.753E-01    0.422E+01
DAV:  32    -0.208109563252E+03   -0.34296E-01   -0.67535E-03 36608   0.244E+00    0.466E+01
DAV:  33    -0.208171519690E+03   -0.61956E-01   -0.19486E-02 35840   0.360E+00    0.523E+01
DAV:  34    -0.208151719759E+03    0.19800E-01   -0.78294E-03 34376   0.116E+00    0.499E+01
DAV:  35    -0.208127705274E+03    0.24014E-01   -0.24376E-03 36416   0.130E+00    0.470E+01
DAV:  36    -0.208002321329E+03    0.12538E+00   -0.71651E-02 35816   0.861E+00    0.306E+01
DAV:  37    -0.207970991472E+03    0.31330E-01   -0.10799E-01 35776   0.707E+00    0.189E+01
DAV:  38    -0.207985684934E+03   -0.14693E-01   -0.48600E-02 34952   0.295E+00    0.159E+01
DAV:  39    -0.207994276053E+03   -0.85911E-02   -0.16149E-02 36160   0.391E+00    0.828E+00
DAV:  40    -0.207980038856E+03    0.14237E-01   -0.15075E-02 35240   0.275E+00    0.980E+00
DAV:  41    -0.207975256834E+03    0.47820E-02   -0.67352E-03 36464   0.233E+00    0.947E+00
DAV:  42    -0.207974418672E+03    0.83816E-03   -0.18838E-02 36384   0.513E+00    0.118E+01
DAV:  43    -0.207972853263E+03    0.15654E-02   -0.90627E-03 35040   0.179E+00    0.864E+00
DAV:  44    -0.207973470603E+03   -0.61734E-03   -0.51563E-03 36280   0.164E+00    0.575E+00
DAV:  45    -0.207974219633E+03   -0.74903E-03   -0.27340E-03 34776   0.413E-01    0.498E+00
DAV:  46    -0.207974296435E+03   -0.76801E-04   -0.32638E-04 25064   0.111E-01    0.482E+00
DAV:  47    -0.207974588675E+03   -0.29224E-03   -0.36871E-05 17432   0.213E-01    0.464E+00
DAV:  48    -0.207974768100E+03   -0.17942E-03   -0.45974E-05 13616   0.937E-02    0.452E+00
DAV:  49    -0.207974071073E+03    0.69703E-03   -0.21710E-04 21224   0.591E-01    0.508E+00
DAV:  50    -0.207974563502E+03   -0.49243E-03   -0.20329E-03 34616   0.222E+00    0.484E+00
DAV:  51    -0.207975144149E+03   -0.58065E-03   -0.89627E-04 36072   0.107E+00    0.349E+00
DAV:  52    -0.207975799740E+03   -0.65559E-03   -0.27561E-04 26056   0.920E-01    0.219E+00
DAV:  53    -0.207976253405E+03   -0.45366E-03   -0.37659E-04 27136   0.125E+00    0.169E+00
DAV:  54    -0.207976760652E+03   -0.50725E-03   -0.50761E-04 25968   0.883E-01    0.132E+00
DAV:  55    -0.207976787127E+03   -0.26475E-04   -0.54974E-04 28648   0.108E-01    0.139E+00
DAV:  56    -0.207976776489E+03    0.10638E-04   -0.30644E-05 14464   0.451E-02    0.139E+00
DAV:  57    -0.207976854177E+03   -0.77688E-04   -0.21293E-04 19960   0.654E-01    0.145E+00
DAV:  58    -0.207977011215E+03   -0.15704E-03   -0.33328E-04 27192   0.339E-01    0.141E+00
DAV:  59    -0.207977326275E+03   -0.31506E-03   -0.13988E-04 19528   0.475E-01    0.155E+00
DAV:  60    -0.207977461314E+03   -0.13504E-03   -0.18038E-04 22480   0.202E-01    0.156E+00
DAV:  61    -0.207977349823E+03    0.11149E-03   -0.33121E-05 13104   0.216E-01    0.154E+00
DAV:  62    -0.207977553824E+03   -0.20400E-03   -0.21326E-05 12376   0.372E-01    0.166E+00
DAV:  63    -0.207977783252E+03   -0.22943E-03   -0.46258E-05 13760   0.454E-01    0.175E+00
DAV:  64    -0.207977999383E+03   -0.21613E-03   -0.53253E-05 14464   0.419E-01    0.179E+00
DAV:  65    -0.207978468018E+03   -0.46864E-03   -0.20471E-04 23568   0.621E-01    0.193E+00
DAV:  66    -0.207978451517E+03    0.16501E-04   -0.23292E-04 23568   0.153E-01    0.199E+00
DAV:  67    -0.207978789717E+03   -0.33820E-03   -0.48841E-05 14480   0.544E-01    0.199E+00
DAV:  68    -0.207979008863E+03   -0.21915E-03   -0.41252E-05 14928   0.457E-01    0.195E+00
DAV:  69    -0.207979566144E+03   -0.55728E-03   -0.24610E-04 20872   0.131E+00    0.176E+00
DAV:  70    -0.207979626732E+03   -0.60588E-04   -0.20530E-04 23816   0.205E-01    0.173E+00
DAV:  71    -0.207979636878E+03   -0.10146E-04   -0.11761E-04 17312   0.717E-02    0.175E+00
DAV:  72    -0.207979716850E+03   -0.79972E-04   -0.11827E-05 10080   0.225E-01    0.154E+00
DAV:  73    -0.207979695194E+03    0.21656E-04   -0.12504E-05 10056   0.603E-02    0.149E+00
DAV:  74    -0.207979474241E+03    0.22095E-03   -0.23006E-05 10008   0.195E-01    0.141E+00
DAV:  75    -0.207979321342E+03    0.15290E-03   -0.12761E-04 21056   0.172E-01    0.126E+00
DAV:  76    -0.207979272013E+03    0.49329E-04   -0.47279E-05 12480   0.139E-01    0.124E+00
DAV:  77    -0.207978724531E+03    0.54748E-03   -0.18184E-04 19168   0.993E-01    0.126E+00
DAV:  78    -0.207978975169E+03   -0.25064E-03   -0.46005E-05 12584   0.531E-01    0.117E+00
DAV:  79    -0.207978998731E+03   -0.23562E-04   -0.50543E-05 11104   0.225E-01    0.111E+00
DAV:  80    -0.207979038098E+03   -0.39367E-04   -0.46980E-05 11336   0.241E-01    0.106E+00
DAV:  81    -0.207979166872E+03   -0.12877E-03   -0.38663E-04 29496   0.945E-01    0.890E-01
DAV:  82    -0.207979338856E+03   -0.17198E-03   -0.29626E-04 25160   0.807E-01    0.724E-01
DAV:  83    -0.207979359824E+03   -0.20967E-04   -0.33989E-04 26824   0.815E-02    0.879E-01
DAV:  84    -0.207979364720E+03   -0.48963E-05   -0.10598E-05 10120   0.697E-02
   1 F= -.20797936E+03 E0= -.20797936E+03  d E =-.286984E-16  mag=     1.0000
```

Transport needs the bands' slopes within a few kT of each edge, which a uniform mesh smooths over where a valley is narrow. So the levels were found on an 8×6×6 mesh. No band bends sharply enough near an edge to need a finer spacing there. The mesh has 148 distinct k-points. 18 valence and 7 conduction levels come within 1.2 eV of the edges, and BoltzTraP2 fitted each by a Fourier series that reaches 82 Å in real space. The density, the levels and the fit took 6783 s on 16 CPUs (AMD EPYC).

These are the levels in eV that VASP returned at those k-points, beginning with the nearest to either edge. V1 is the highest valence level and C1 the lowest conduction level.

| k | V3 | V2 | V1 | C1 | C2 | C3 |
| --- | --- | --- | --- | --- | --- | --- |
| (0, 0.5, 0) | 0.9180 | 1.1059 | 1.1136 | 3.7022 | 3.7025 | 4.4267 |
| (0.5, 0, 0.5) | 0.7771 | 0.8331 | 0.8350 | 3.6892 | 3.6897 | 4.4614 |
| (0.375, −0.167, 0.5) | 0.7700 | 0.8615 | 0.8636 | 3.6926 | 3.6933 | 4.4574 |
| (0.375, −0.167, 0.333) | 0.7830 | 0.8908 | 0.8968 | 3.6957 | 3.6958 | 4.4519 |
| (0.25, −0.333, 0.333) | 0.8065 | 0.9597 | 0.9625 | 3.6958 | 3.6960 | 4.4401 |
| (0.5, 0.167, 0.5) | 0.7762 | 0.8432 | 0.8450 | 3.6962 | 3.6966 | 4.4536 |
| (0.5, 0, 0.333) | 0.7920 | 0.8363 | 0.8390 | 3.6971 | 3.6977 | 4.4609 |
| (0.25, −0.333, 0.5) | 0.7742 | 0.9400 | 0.9415 | 3.6972 | 3.6985 | 4.4583 |
| (0.375, −0.333, 0.5) | 0.7801 | 0.8660 | 0.8678 | 3.6984 | 3.6993 | 4.4454 |
| (0.125, 0.5, 0.333) | 0.9015 | 1.0397 | 1.0432 | 3.6998 | 3.7007 | 4.4367 |
| (0, 0.5, 0.5) | 0.8994 | 1.0700 | 1.0743 | 3.7000 | 3.7019 | 4.4677 |
| (0, 0.5, 0.167) | 0.9225 | 1.0950 | 1.1022 | 3.7022 | 3.7024 | 4.4351 |
| (0.375, −0.333, 0.333) | 0.7954 | 0.8894 | 0.8944 | 3.7008 | 3.7008 | 4.4307 |
| (0, 0.5, 0.333) | 0.9175 | 1.0762 | 1.0818 | 3.7010 | 3.7023 | 4.4550 |
| (0.125, 0.5, 0.5) | 0.8681 | 1.0350 | 1.0392 | 3.7017 | 3.7035 | 4.4616 |
| (0.375, 0, 0.5) | 0.7656 | 0.8731 | 0.8772 | 3.7018 | 3.7022 | 4.4654 |
| (0.25, −0.333, 0.167) | 0.8235 | 0.9742 | 0.9772 | 3.7024 | 3.7027 | 4.4283 |
| (0.375, −0.167, −0.333) | 0.7835 | 0.8378 | 0.8390 | 3.7024 | 3.7039 | 4.4607 |
| (0.125, 0.5, 0.167) | 0.8980 | 1.0610 | 1.0656 | 3.7029 | 3.7029 | 4.4216 |
| (0.5, 0.167, −0.333) | 0.8019 | 0.8437 | 0.8503 | 3.7040 | 3.7040 | 4.4508 |
| (0.5, 0.167, 0.333) | 0.7690 | 0.8480 | 0.8500 | 3.7041 | 3.7052 | 4.4585 |
| (0.125, −0.333, 0.333) | 0.8602 | 1.0365 | 1.0368 | 3.7042 | 3.7046 | 4.4583 |
| (0.125, −0.333, 0.5) | 0.8531 | 1.0199 | 1.0220 | 3.7047 | 3.7063 | 4.4662 |
| (0.25, 0.5, 0.333) | 0.8431 | 0.9608 | 0.9612 | 3.7055 | 3.7060 | 4.4230 |
| (0.25, −0.333, −0.333) | 0.8043 | 0.9275 | 0.9339 | 3.7059 | 3.7078 | 4.4645 |
| (0.375, 0, 0.333) | 0.7679 | 0.8955 | 0.9011 | 3.7061 | 3.7064 | 4.4690 |
| (0.25, 0.5, 0.5) | 0.8228 | 0.9496 | 0.9541 | 3.7066 | 3.7078 | 4.4481 |
| (0.125, −0.333, 0.167) | 0.8737 | 1.0507 | 1.0525 | 3.7069 | 3.7072 | 4.4423 |
| (0.125, 0.5, −0.333) | 0.8549 | 1.0449 | 1.0517 | 3.7074 | 3.7089 | 4.4693 |
| (0.25, −0.167, 0.5) | 0.7937 | 0.9269 | 0.9293 | 3.7083 | 3.7091 | 4.4644 |
| (0.375, −0.333, −0.333) | 0.7778 | 0.8595 | 0.8649 | 3.7084 | 3.7101 | 4.4592 |
| (0.375, −0.167, 0.167) | 0.7926 | 0.9039 | 0.9125 | 3.7084 | 3.7085 | 4.4497 |
| (0.125, 0.5, 0) | 0.8888 | 1.0689 | 1.0763 | 3.7085 | 3.7087 | 4.4259 |
| (0.5, 0.333, 0.5) | 0.7734 | 0.8542 | 0.8548 | 3.7089 | 3.7094 | 4.4355 |
| (0.25, −0.167, 0.333) | 0.7887 | 0.9534 | 0.9586 | 3.7091 | 3.7092 | 4.4650 |
| (0.125, −0.333, −0.333) | 0.8807 | 1.0092 | 1.0155 | 3.7093 | 3.7112 | 4.4574 |
| (0, 0.333, 0) | 0.9121 | 1.0861 | 1.0916 | 3.7221 | 3.7223 | 4.4408 |
| (0.125, 0.5, −0.167) | 0.8807 | 1.0586 | 1.0673 | 3.7113 | 3.7118 | 4.4480 |
| (0.125, −0.333, 0) | 0.8841 | 1.0446 | 1.0497 | 3.7114 | 3.7115 | 4.4367 |
| (0.375, 0, −0.333) | 0.7840 | 0.8498 | 0.8540 | 3.7116 | 3.7123 | 4.4633 |
| (0.25, −0.333, 0) | 0.8351 | 0.9594 | 0.9609 | 3.7117 | 3.7120 | 4.4339 |
| (0, 0.333, −0.167) | 0.9056 | 1.0864 | 1.0906 | 3.7215 | 3.7218 | 4.4596 |
| (0.375, 0.5, 0.5) | 0.7910 | 0.8729 | 0.8766 | 3.7122 | 3.7129 | 4.4336 |
| (0.5, 0, 0.167) | 0.8071 | 0.8507 | 0.8578 | 3.7125 | 3.7135 | 4.4649 |
| (0.375, −0.333, 0.167) | 0.8044 | 0.8995 | 0.9070 | 3.7128 | 3.7131 | 4.4284 |
| (0.125, −0.333, −0.167) | 0.8909 | 1.0201 | 1.0280 | 3.7130 | 3.7141 | 4.4442 |
| (0.25, −0.333, −0.167) | 0.8379 | 0.9288 | 0.9368 | 3.7135 | 3.7149 | 4.4526 |
| (0.25, 0.5, 0.167) | 0.8403 | 0.9823 | 0.9823 | 3.7136 | 3.7138 | 4.4158 |
| (0, 0.333, 0.5) | 0.9157 | 1.0548 | 1.0577 | 3.7148 | 3.7162 | 4.4635 |
| (0.5, 0.5, 0.5) | 0.7748 | 0.8518 | 0.8529 | 3.7148 | 3.7153 | 4.4264 |
| (0.375, 0.5, 0.333) | 0.8025 | 0.8898 | 0.8938 | 3.7151 | 3.7155 | 4.4204 |
| (0.375, −0.167, −0.167) | 0.8047 | 0.8399 | 0.8439 | 3.7154 | 3.7170 | 4.4628 |
| (0, 0.333, 0.333) | 0.9389 | 1.0473 | 1.0529 | 3.7159 | 3.7174 | 4.4443 |
| (0.25, 0.5, −0.333) | 0.8048 | 0.9622 | 0.9703 | 3.7159 | 3.7172 | 4.4708 |
| (0.5, 0.333, −0.333) | 0.7859 | 0.8604 | 0.8649 | 3.7161 | 3.7162 | 4.4363 |
| (0.25, −0.167, −0.333) | 0.8274 | 0.8927 | 0.8935 | 3.7162 | 3.7177 | 4.4614 |
| (0.375, 0.167, 0.5) | 0.7763 | 0.8841 | 0.8883 | 3.7162 | 3.7163 | 4.4550 |
| (0.5, 0.333, 0.333) | 0.7844 | 0.8536 | 0.8540 | 3.7166 | 3.7176 | 4.4454 |
| (0.25, −0.167, 0.167) | 0.8036 | 0.9621 | 0.9683 | 3.7172 | 3.7172 | 4.4609 |
| (0, 0.333, −0.333) | 0.8945 | 1.0739 | 1.0764 | 3.7181 | 3.7186 | 4.4747 |
| (0.375, −0.167, 0) | 0.7955 | 0.8825 | 0.8912 | 3.7182 | 3.7191 | 4.4566 |
| (0.5, 0.167, −0.167) | 0.8103 | 0.8536 | 0.8650 | 3.7191 | 3.7193 | 4.4560 |
| (0.5, 0.167, 0.167) | 0.7769 | 0.8538 | 0.8587 | 3.7194 | 3.7208 | 4.4652 |
| (0.375, 0, 0.167) | 0.7708 | 0.9055 | 0.9129 | 3.7195 | 3.7203 | 4.4724 |
| (0, 0.333, 0.167) | 0.9241 | 1.0680 | 1.0740 | 3.7197 | 3.7204 | 4.4351 |
| (0.5, 0, 0) | 0.8082 | 0.8616 | 0.8707 | 3.7198 | 3.7211 | 4.4695 |
| (0.375, 0.333, 0.5) | 0.7844 | 0.8838 | 0.8852 | 3.7206 | 3.7210 | 4.4363 |
| (0.375, 0.167, 0.333) | 0.7850 | 0.8935 | 0.8986 | 3.7209 | 3.7215 | 4.4591 |
| (0.375, −0.333, −0.167) | 0.7898 | 0.8688 | 0.8719 | 3.7210 | 3.7224 | 4.4584 |
| (0.375, 0.5, −0.333) | 0.8049 | 0.8747 | 0.8844 | 3.7218 | 3.7226 | 4.4563 |
| (0.5, 0.5, 0.333) | 0.7961 | 0.8565 | 0.8567 | 3.7220 | 3.7224 | 4.4335 |
| (0.125, 0.333, 0.5) | 0.9040 | 1.0196 | 1.0225 | 3.7226 | 3.7237 | 4.4554 |
| (0.125, 0.333, 0.333) | 0.9246 | 1.0168 | 1.0196 | 3.7231 | 3.7241 | 4.4338 |
| (0.25, 0.5, 0) | 0.8324 | 0.9870 | 0.9922 | 3.7233 | 3.7234 | 4.4291 |
| (0.375, −0.333, 0) | 0.7995 | 0.8854 | 0.8897 | 3.7233 | 3.7237 | 4.4412 |
| (0.25, 0.5, −0.167) | 0.8204 | 0.9779 | 0.9869 | 3.7245 | 3.7251 | 4.4570 |
| (0.25, −0.167, −0.167) | 0.8544 | 0.8823 | 0.8871 | 3.7249 | 3.7264 | 4.4610 |
| (0.375, 0.333, 0.333) | 0.8091 | 0.8866 | 0.8912 | 3.7249 | 3.7255 | 4.4321 |
| (0.25, −0.167, 0) | 0.8205 | 0.9381 | 0.9438 | 3.7250 | 3.7257 | 4.4602 |
| (0.375, 0, −0.167) | 0.7879 | 0.8650 | 0.8731 | 3.7251 | 3.7263 | 4.4706 |
| (0.25, 0.333, 0.5) | 0.8474 | 0.9421 | 0.9434 | 3.7255 | 3.7261 | 4.4454 |
| (0.375, 0.167, −0.333) | 0.8016 | 0.8591 | 0.8647 | 3.7258 | 3.7259 | 4.4619 |
| (0.5, 0.167, 0) | 0.7947 | 0.8586 | 0.8676 | 3.7266 | 3.7276 | 4.4655 |
| (0.25, 0.333, 0.333) | 0.8568 | 0.9475 | 0.9501 | 3.7273 | 3.7280 | 4.4285 |
| (0.375, 0.5, 0.167) | 0.8051 | 0.9079 | 0.9121 | 3.7280 | 3.7280 | 4.4248 |
| (0.25, 0, 0.5) | 0.8121 | 0.9291 | 0.9330 | 3.7283 | 3.7284 | 4.4683 |
| (0.375, 0, 0) | 0.7720 | 0.8967 | 0.9052 | 3.7288 | 3.7300 | 4.4769 |
| (0.125, −0.167, 0.5) | 0.8849 | 0.9895 | 0.9903 | 3.7291 | 3.7298 | 4.4660 |
| (0.125, 0.333, −0.333) | 0.8517 | 1.0424 | 1.0459 | 3.7296 | 3.7300 | 4.4809 |
| (0.125, 0.333, 0.167) | 0.9033 | 1.0389 | 1.0420 | 3.7300 | 3.7305 | 4.4295 |
| (0.375, 0.333, −0.333) | 0.8214 | 0.8654 | 0.8690 | 3.7301 | 3.7302 | 4.4566 |
| (0.5, 0.333, −0.167) | 0.7956 | 0.8648 | 0.8716 | 3.7307 | 3.7310 | 4.4468 |
| (0.25, 0, 0.333) | 0.8146 | 0.9504 | 0.9559 | 3.7315 | 3.7316 | 4.4827 |
| (0.5, 0.333, 0.167) | 0.7728 | 0.8674 | 0.8701 | 3.7316 | 3.7325 | 4.4568 |
| (0.125, −0.167, 0.333) | 0.8761 | 1.0112 | 1.0143 | 3.7318 | 3.7319 | 4.4798 |
| (0.125, −0.167, −0.333) | 0.9027 | 0.9634 | 0.9670 | 3.7338 | 3.7351 | 4.4566 |
| (0.25, 0.333, −0.333) | 0.8326 | 0.9501 | 0.9545 | 3.7348 | 3.7349 | 4.4765 |
| (0.375, 0.5, −0.167) | 0.7902 | 0.9035 | 0.9104 | 3.7349 | 3.7353 | 4.4622 |
| (0.375, 0.167, 0.167) | 0.7799 | 0.8938 | 0.9001 | 3.7352 | 3.7361 | 4.4698 |
| (0.25, 0, −0.333) | 0.8315 | 0.8961 | 0.8994 | 3.7361 | 3.7367 | 4.4659 |
| (0.25, 0.167, 0.5) | 0.8321 | 0.9338 | 0.9369 | 3.7363 | 3.7363 | 4.4580 |
| (0.5, 0.5, 0.167) | 0.7859 | 0.8795 | 0.8795 | 3.7366 | 3.7367 | 4.4472 |
| (0.125, 0.333, −0.167) | 0.8592 | 1.0554 | 1.0605 | 3.7367 | 3.7369 | 4.4698 |
| (0.125, 0.333, 0) | 0.8803 | 1.0539 | 1.0589 | 3.7368 | 3.7369 | 4.4433 |
| (0.125, −0.167, 0.167) | 0.8859 | 1.0177 | 1.0204 | 3.7381 | 3.7383 | 4.4802 |
| (0.375, 0.5, 0) | 0.7888 | 0.9174 | 0.9187 | 3.7381 | 3.7381 | 4.4429 |
| (0.25, 0.333, 0.167) | 0.8485 | 0.9624 | 0.9643 | 3.7382 | 3.7386 | 4.4312 |
| (0.5, 0.333, 0) | 0.7740 | 0.8720 | 0.8771 | 3.7388 | 3.7391 | 4.4582 |
| (0.375, 0.333, 0.167) | 0.8031 | 0.8978 | 0.9022 | 3.7389 | 3.7395 | 4.4429 |
| (0.375, 0.167, −0.167) | 0.8042 | 0.8621 | 0.8710 | 3.7399 | 3.7401 | 4.4778 |
| (0.25, 0.167, 0.333) | 0.8336 | 0.9463 | 0.9511 | 3.7400 | 3.7404 | 4.4563 |
| (0.125, −0.167, −0.167) | 0.9016 | 0.9713 | 0.9736 | 3.7406 | 3.7418 | 4.4578 |
| (0.25, 0, 0.167) | 0.8186 | 0.9525 | 0.9588 | 3.7419 | 3.7423 | 4.4942 |
| (0.125, −0.167, 0) | 0.8958 | 1.0028 | 1.0035 | 3.7422 | 3.7427 | 4.4682 |
| (0, 0.167, 0.5) | 0.9346 | 1.0154 | 1.0161 | 3.7426 | 3.7430 | 4.4638 |
| (0.375, 0.333, −0.167) | 0.8086 | 0.8861 | 0.8891 | 3.7438 | 3.7440 | 4.4724 |
| (0.5, 0.5, 0) | 0.7667 | 0.8931 | 0.8933 | 3.7440 | 3.7440 | 4.4549 |
| (0.375, 0.167, 0) | 0.7748 | 0.8868 | 0.8939 | 3.7444 | 3.7452 | 4.4815 |
| (0.25, 0.167, −0.333) | 0.8472 | 0.9099 | 0.9118 | 3.7445 | 3.7447 | 4.4752 |
| (0.125, 0.167, 0.5) | 0.9165 | 0.9832 | 0.9834 | 3.7454 | 3.7455 | 4.4612 |
| (0.25, 0.333, −0.167) | 0.8178 | 0.9693 | 0.9747 | 3.7455 | 3.7457 | 4.4762 |
| (0, 0.167, 0.333) | 0.9391 | 1.0080 | 1.0103 | 3.7460 | 3.7469 | 4.4533 |
| (0.25, 0, −0.167) | 0.8257 | 0.9039 | 0.9105 | 3.7467 | 3.7477 | 4.4769 |
| (0.25, 0.333, 0) | 0.8260 | 0.9741 | 0.9769 | 3.7474 | 3.7474 | 4.4496 |
| (0, 0.167, −0.333) | 0.9038 | 1.0407 | 1.0417 | 3.7478 | 3.7480 | 4.4853 |
| (0.375, 0.333, 0) | 0.7837 | 0.9060 | 0.9067 | 3.7484 | 3.7485 | 4.4613 |
| (0.125, 0, 0.5) | 0.9051 | 0.9688 | 0.9702 | 3.7488 | 3.7488 | 4.4679 |
| (0.125, 0.167, 0.333) | 0.9117 | 0.9922 | 0.9935 | 3.7490 | 3.7496 | 4.4535 |
| (0.25, 0, 0) | 0.8116 | 0.9376 | 0.9440 | 3.7492 | 3.7501 | 4.4933 |
| (0, 0.167, −0.167) | 0.9096 | 1.0508 | 1.0515 | 3.7560 | 3.7561 | 4.4920 |
| (0.25, 0.167, 0.167) | 0.8303 | 0.9463 | 0.9511 | 3.7518 | 3.7526 | 4.4672 |
| (0.125, 0.167, −0.333) | 0.8758 | 1.0002 | 1.0007 | 3.7521 | 3.7523 | 4.4828 |
| (0.125, 0, 0.333) | 0.8926 | 0.9904 | 0.9942 | 3.7534 | 3.7534 | 4.4805 |
| (0, 0.167, 0.167) | 0.9145 | 1.0286 | 1.0294 | 3.7540 | 3.7550 | 4.4575 |
| (0.125, 0, −0.333) | 0.9006 | 0.9575 | 0.9576 | 3.7546 | 3.7549 | 4.4685 |
| (0, 0, 0.5) | 0.9445 | 0.9876 | 0.9884 | 3.7556 | 3.7557 | 4.4678 |
| (0.25, 0.167, −0.167) | 0.8297 | 0.9237 | 0.9263 | 3.7566 | 3.7567 | 4.4976 |
| (0, 0.167, 0) | 0.9184 | 1.0450 | 1.0452 | 3.7589 | 3.7593 | 4.4738 |
| (0.125, 0.167, 0.167) | 0.8894 | 1.0075 | 1.0090 | 3.7591 | 3.7599 | 4.4609 |
| (0.25, 0.167, 0) | 0.8196 | 0.9415 | 0.9445 | 3.7599 | 3.7605 | 4.4838 |
| (0, 0, 0.333) | 0.9178 | 1.0050 | 1.0066 | 3.7610 | 3.7610 | 4.4739 |
| (0.125, 0.167, −0.167) | 0.8649 | 1.0151 | 1.0153 | 3.7624 | 3.7625 | 4.4946 |
| (0.125, 0, 0.167) | 0.9000 | 0.9957 | 0.9998 | 3.7631 | 3.7636 | 4.4973 |
| (0.125, 0, −0.167) | 0.8921 | 0.9692 | 0.9716 | 3.7643 | 3.7651 | 4.4815 |
| (0.125, 0.167, 0) | 0.8841 | 1.0163 | 1.0165 | 3.7657 | 3.7662 | 4.4782 |
| (0.125, 0, 0) | 0.9039 | 0.9859 | 0.9891 | 3.7682 | 3.7691 | 4.4976 |
| (0, 0, 0.167) | 0.9149 | 1.0173 | 1.0203 | 3.7710 | 3.7715 | 4.4882 |
| (0, 0, 0) | 0.9289 | 1.0194 | 1.0226 | 3.7757 | 3.7765 | 4.4969 |

BoltzTraP2 returned 1.1136 eV for the valence band's top and 3.6892 eV for the conduction band's bottom. Their difference is a gap of 2.576 eV, against 1.050 eV in the run that relaxed the cell, which had rVV10 and other settings, and no Hubbard term. The gap is left as it is, with no hybrid's correction.

A series can swing between its points, so 40 further k-points beside the edges were calculated and kept out of the fit:

| k | V1 calculated | V1 fitted | C1 calculated | C1 fitted |
| --- | --- | --- | --- | --- |
| (0.004, 0.322, −0.007) | 1.0893 | 1.0892 | 3.7251 | 3.7251 |
| (−0.02, 0.325, 0.019) | 1.0865 | 1.0864 | 3.7218 | 3.7217 |
| (−0.012, 0.365, −0.047) | 1.0993 | 1.0991 | 3.7145 | 3.7146 |
| (−0.051, 0.392, 0.038) | 1.0940 | 1.0941 | 3.7081 | 3.7081 |
| (0.004, 0.322, −0.174) | 1.0882 | 1.0882 | 3.7243 | 3.7243 |
| (−0.02, 0.325, −0.148) | 1.0882 | 1.0880 | 3.7209 | 3.7209 |
| (−0.012, 0.365, −0.214) | 1.0910 | 1.0910 | 3.7137 | 3.7137 |
| (−0.051, 0.392, −0.129) | 1.0944 | 1.0942 | 3.7063 | 3.7063 |
| (0.004, 0.488, −0.007) | 1.1135 | 1.1135 | 3.7024 | 3.7024 |
| (−0.02, 0.491, 0.019) | 1.1123 | 1.1123 | 3.7024 | 3.7024 |
| (−0.012, −0.468, −0.047) | 1.1110 | 1.1110 | 3.7032 | 3.7032 |
| (−0.051, −0.441, 0.038) | 1.1048 | 1.1048 | 3.7090 | 3.7090 |
| (0.004, 0.488, 0.159) | 1.1023 | 1.1023 | 3.7022 | 3.7021 |
| (−0.02, 0.491, 0.185) | 1.0983 | 1.0985 | 3.7028 | 3.7029 |
| (−0.012, −0.468, 0.12) | 1.1074 | 1.1075 | 3.7040 | 3.7040 |
| (−0.051, −0.441, 0.205) | 1.0938 | 1.0940 | 3.7097 | 3.7098 |
| (0.004, 0.488, 0.326) | 1.0814 | 1.0814 | 3.7009 | 3.7010 |
| (−0.02, 0.491, 0.352) | 1.0793 | 1.0793 | 3.7013 | 3.7014 |
| (−0.012, −0.468, 0.286) | 1.0886 | 1.0887 | 3.7031 | 3.7032 |
| (−0.051, −0.441, 0.371) | 1.0768 | 1.0767 | 3.7065 | 3.7066 |
| (0.254, −0.345, 0.326) | 0.9615 | 0.9615 | 3.6959 | 3.6958 |
| (0.23, −0.342, 0.352) | 0.9724 | 0.9726 | 3.6959 | 3.6959 |
| (0.238, −0.302, 0.286) | 0.9751 | 0.9752 | 3.6984 | 3.6985 |
| (0.199, −0.274, 0.371) | 0.9857 | 0.9862 | 3.7026 | 3.7026 |
| (0.379, −0.178, 0.326) | 0.8959 | 0.8959 | 3.6960 | 3.6959 |
| (0.355, −0.175, 0.352) | 0.9028 | 0.9030 | 3.6953 | 3.6953 |
| (0.363, −0.135, 0.286) | 0.9112 | 0.9107 | 3.7004 | 3.7004 |
| (0.324, −0.108, 0.371) | 0.9181 | 0.9181 | 3.7023 | 3.7023 |
| (0.379, −0.178, 0.493) | 0.8629 | 0.8633 | 3.6922 | 3.6922 |
| (0.355, −0.175, −0.481) | 0.8688 | 0.8678 | 3.6943 | 3.6944 |
| (0.363, −0.135, 0.453) | 0.8808 | 0.8802 | 3.6939 | 3.6939 |
| (0.324, −0.108, −0.462) | 0.8850 | 0.8828 | 3.7028 | 3.7028 |
| (−0.496, −0.012, 0.493) | 0.8351 | 0.8351 | 3.6893 | 3.6893 |
| (0.48, −0.009, −0.481) | 0.8354 | 0.8357 | 3.6896 | 3.6896 |
| (0.488, 0.032, 0.453) | 0.8388 | 0.8379 | 3.6904 | 3.6905 |
| (0.449, 0.059, −0.462) | 0.8462 | 0.8455 | 3.6955 | 3.6956 |
| (−0.496, 0.155, 0.493) | 0.8432 | 0.8435 | 3.6950 | 3.6950 |
| (0.48, 0.158, −0.481) | 0.8486 | 0.8475 | 3.6981 | 3.6981 |
| (0.488, 0.199, 0.453) | 0.8511 | 0.8503 | 3.7007 | 3.7007 |
| (0.449, 0.226, −0.462) | 0.8630 | 0.8611 | 3.7087 | 3.7087 |

Over all the bands, weighted by how near each level is to its edge, the root mean square miss is 0.7 meV. The series doesn't overshoot the calculated edges.

### Valleys and band edges

A valley is a minimum of a band's distance from the gap. Minima with a barrier of under 15 meV between them count as one valley, which is placed at a point of symmetry if it holds one, and its depth is that of its lowest point. These lie within 0.3 eV of their edge. Copies are those that symmetry makes, less any that are joined in that way, and more copies or bands hold more carriers at the same energy. Each band here holds one electron to a cell, since the two spins are counted apart.

| Carriers | k | Depth (eV) | Copies | Bands |
| --- | --- | --- | --- | --- |
| holes | (0, 0.5, 0) | 0.000 | 1 | 2 |
| holes | (0, 0, 0.5) | 0.168 | 1 | 2 |
| holes | (0, 0, 0) | 0.186 | 1 | 1 |
| holes | (0.059, 0.267, 0.042) | 0.255 | 2 | 2 |
| electrons | (0.5, 0, 0.5) | 0.000 | 1 | 2 |

The highest valence band is 0.28 eV wide among the calculated points, and the lowest conduction band 0.09 eV.

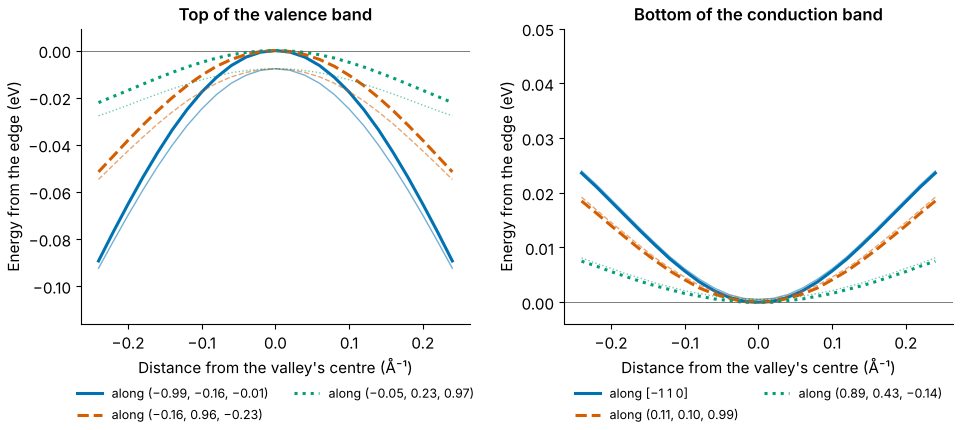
The interpolated bands of YbVPSe2NO13 (F1) near each edge, in r²SCAN+U, along the three principal axes of that side's conductivity. Thick lines are the band at the edge, and thin ones any of the next three that come into view. The two panels have their own scales.

The band at the holes' edge, in eV from that edge, through k = (0, 0.5, 0):

| Distance (Å⁻¹) | Along (−0.99, −0.16, −0.01) | Along (−0.16, 0.96, −0.23) | Along (−0.05, 0.23, 0.97) |
| --- | --- | --- | --- |
| −0.24 | −0.0893 | −0.0515 | −0.0221 |
| −0.22 | −0.0770 | −0.0448 | −0.0195 |
| −0.20 | −0.0652 | −0.0381 | −0.0169 |
| −0.18 | −0.0539 | −0.0317 | −0.0143 |
| −0.16 | −0.0434 | −0.0256 | −0.0117 |
| −0.14 | −0.0337 | −0.0200 | −0.0093 |
| −0.12 | −0.0251 | −0.0149 | −0.0070 |
| −0.10 | −0.0176 | −0.0105 | −0.0050 |
| −0.08 | −0.0114 | −0.0067 | −0.0032 |
| −0.06 | −0.0064 | −0.0038 | −0.0018 |
| −0.04 | −0.0028 | −0.0017 | −0.0008 |
| −0.02 | −0.0007 | −0.0004 | −0.0002 |
| 0.00 | 0.0000 | 0.0000 | 0.0000 |
| 0.02 | −0.0007 | −0.0004 | −0.0002 |
| 0.04 | −0.0028 | −0.0017 | −0.0008 |
| 0.06 | −0.0064 | −0.0038 | −0.0018 |
| 0.08 | −0.0114 | −0.0067 | −0.0032 |
| 0.10 | −0.0176 | −0.0105 | −0.0050 |
| 0.12 | −0.0251 | −0.0149 | −0.0070 |
| 0.14 | −0.0337 | −0.0200 | −0.0093 |
| 0.16 | −0.0434 | −0.0256 | −0.0117 |
| 0.18 | −0.0539 | −0.0317 | −0.0143 |
| 0.20 | −0.0652 | −0.0381 | −0.0169 |
| 0.22 | −0.0770 | −0.0448 | −0.0195 |
| 0.24 | −0.0893 | −0.0515 | −0.0221 |

Its rise is its mean move away from the gap at ±0.04 Å⁻¹, and a parabola has m/mₑ = 3.81 eV Å² × k² over that rise. These masses are the fitted series' at this one point, and the next section's average over all the warm carriers.

| Along | Rise (meV) | Mass (mₑ) |
| --- | --- | --- |
| (−0.99, −0.16, −0.01) | 2.80 | 2.2 |
| (−0.16, 0.96, −0.23) | 1.70 | 3.6 |
| (−0.05, 0.23, 0.97) | 0.80 | 7.6 |

The band at the electrons' edge, in eV from that edge, through k = (0.5, 0, 0.5):

| Distance (Å⁻¹) | Along [−1 1 0] | Along (0.11, 0.10, 0.99) | Along (0.89, 0.43, −0.14) |
| --- | --- | --- | --- |
| −0.24 | 0.0236 | 0.0185 | 0.0075 |
| −0.22 | 0.0211 | 0.0163 | 0.0066 |
| −0.20 | 0.0184 | 0.0140 | 0.0056 |
| −0.18 | 0.0157 | 0.0118 | 0.0047 |
| −0.16 | 0.0130 | 0.0096 | 0.0038 |
| −0.14 | 0.0104 | 0.0076 | 0.0030 |
| −0.12 | 0.0079 | 0.0057 | 0.0023 |
| −0.10 | 0.0057 | 0.0041 | 0.0016 |
| −0.08 | 0.0037 | 0.0026 | 0.0011 |
| −0.06 | 0.0021 | 0.0015 | 0.0006 |
| −0.04 | 0.0009 | 0.0007 | 0.0003 |
| −0.02 | 0.0002 | 0.0001 | 0.0000 |
| 0.00 | 0.0000 | 0.0000 | 0.0000 |
| 0.02 | 0.0002 | 0.0001 | 0.0000 |
| 0.04 | 0.0009 | 0.0007 | 0.0003 |
| 0.06 | 0.0021 | 0.0015 | 0.0006 |
| 0.08 | 0.0037 | 0.0026 | 0.0011 |
| 0.10 | 0.0057 | 0.0041 | 0.0016 |
| 0.12 | 0.0079 | 0.0057 | 0.0023 |
| 0.14 | 0.0104 | 0.0076 | 0.0030 |
| 0.16 | 0.0130 | 0.0096 | 0.0038 |
| 0.18 | 0.0157 | 0.0118 | 0.0047 |
| 0.20 | 0.0184 | 0.0140 | 0.0056 |
| 0.22 | 0.0211 | 0.0163 | 0.0066 |
| 0.24 | 0.0236 | 0.0185 | 0.0075 |

Its rises and masses are found in the same way. A rise that is smaller than the fit's miss gives only a rough mass.

| Along | Rise (meV) | Mass (mₑ) |
| --- | --- | --- |
| [−1 1 0] | 0.90 | 6.8 |
| (0.11, 0.10, 0.99) | 0.70 | 8.7 |
| (0.89, 0.43, −0.14) | 0.30 | 20 |

### Effective masses

The mass that counts for conduction averages over every valley and band that the carriers occupy. With one time τ between collisions, σ = ne²τ/m, so the calculated σ/τ and n give the tensor 1/m without any knowledge of τ.

For holes at 300 K, BoltzTraP2 returned these densities and conductivities, with σ/τ in 10¹⁶ S/(m s):

| Fermi level into the band (eV) | Holes per cm³ | xx | xy | xz | yy | yz | zz |
| --- | --- | --- | --- | --- | --- | --- | --- |
| −0.260 | 1.11×10¹⁶ | 0.0114 | 0.0011 | 0.0002 | 0.0048 | −0.0007 | 0.0016 |
| −0.240 | 2.40×10¹⁶ | 0.0248 | 0.0024 | 0.0005 | 0.0105 | −0.0016 | 0.0035 |
| −0.220 | 5.20×10¹⁶ | 0.0537 | 0.0053 | 0.0010 | 0.0227 | −0.0034 | 0.0077 |
| −0.200 | 1.13×10¹⁷ | 0.1164 | 0.0115 | 0.0022 | 0.0492 | −0.0074 | 0.0166 |
| −0.180 | 2.44×10¹⁷ | 0.2523 | 0.0249 | 0.0048 | 0.1066 | −0.0161 | 0.0359 |
| −0.160 | 5.30×10¹⁷ | 0.5467 | 0.0539 | 0.0103 | 0.2309 | −0.0349 | 0.0779 |
| −0.140 | 1.15×10¹⁸ | 1.1841 | 0.1167 | 0.0223 | 0.5001 | −0.0756 | 0.1686 |
| −0.120 | 2.48×10¹⁸ | 2.5626 | 0.2525 | 0.0481 | 1.0820 | −0.1634 | 0.3646 |
| −0.100 | 5.37×10¹⁸ | 5.5359 | 0.5450 | 0.1036 | 2.3358 | −0.3521 | 0.7864 |
| −0.080 | 1.16×10¹⁹ | 11.9124 | 1.1710 | 0.2208 | 5.0189 | −0.7535 | 1.6864 |
| −0.060 | 2.47×10¹⁹ | 25.4252 | 2.4906 | 0.4620 | 10.6792 | −1.5888 | 3.5737 |
| −0.040 | 5.21×10¹⁹ | 53.3780 | 5.1911 | 0.9306 | 22.2768 | −3.2522 | 7.3937 |

Between those rows, the 1.0×10¹⁷ holes per cm³ of a net doping of 10¹⁷ have this σ/τ, in the same unit:

```
    0.103232     0.010178     0.001946
    0.010178     0.043611    -0.006598
    0.001946    -0.006598     0.014707
```

Dividing by ne²/mₑ = 0.2818, also in that unit, gives 1/m in 1/mₑ:

```
    0.36634     0.03612     0.00691
    0.03612     0.15476    -0.02342
    0.00691    -0.02342     0.05219
```

Its principal masses are 2.7 along (0.99, 0.16, 0.01), 6.5 along (−0.16, 0.96, −0.23) and 22 along (−0.05, 0.23, 0.97). The conductivity mass of grains side by side is their harmonic mean, 5.23 mₑ. The Fermi level lies 0.203 eV from the edge, inside the gap, where one parabolic band of free electrons would hold 9.72×10¹⁵ per cm³. The density-of-states mass is therefore (1.00×10¹⁷/9.72×10¹⁵)^(2/3) = 4.73 mₑ.

With four different tenths of the k-points left out of the fit, though never the two at the edges, the conductivity mass is 5.230, 5.218, 5.230 and 5.229. Its largest change, 0.015 mₑ, is taken as the error from the sampling.

For electrons at 300 K, BoltzTraP2 returned these densities and conductivities, with σ/τ in 10¹⁶ S/(m s):

| Fermi level into the band (eV) | Electrons per cm³ | xx | xy | xz | yy | yz | zz |
| --- | --- | --- | --- | --- | --- | --- | --- |
| −0.316 | 1.16×10¹⁶ | 0.0006 | −0.0007 | 0.0001 | 0.0017 | 0.0000 | 0.0006 |
| −0.296 | 2.52×10¹⁶ | 0.0014 | −0.0016 | 0.0001 | 0.0038 | −0.0001 | 0.0012 |
| −0.276 | 5.46×10¹⁶ | 0.0030 | −0.0034 | 0.0003 | 0.0081 | −0.0002 | 0.0026 |
| −0.256 | 1.18×10¹⁷ | 0.0064 | −0.0073 | 0.0007 | 0.0176 | −0.0004 | 0.0057 |
| −0.236 | 2.56×10¹⁷ | 0.0139 | −0.0159 | 0.0014 | 0.0382 | −0.0008 | 0.0123 |
| −0.216 | 5.56×10¹⁷ | 0.0301 | −0.0345 | 0.0031 | 0.0828 | −0.0017 | 0.0266 |
| −0.196 | 1.20×10¹⁸ | 0.0653 | −0.0748 | 0.0066 | 0.1794 | −0.0038 | 0.0576 |
| −0.176 | 2.61×10¹⁸ | 0.1414 | −0.1620 | 0.0144 | 0.3888 | −0.0081 | 0.1248 |
| −0.156 | 5.66×10¹⁸ | 0.3063 | −0.3509 | 0.0311 | 0.8420 | −0.0176 | 0.2702 |
| −0.136 | 1.22×10¹⁹ | 0.6626 | −0.7591 | 0.0674 | 1.8218 | −0.0380 | 0.5843 |
| −0.116 | 2.65×10¹⁹ | 1.4299 | −1.6381 | 0.1455 | 3.9329 | −0.0819 | 1.2604 |
| −0.096 | 5.71×10¹⁹ | 3.0705 | −3.5170 | 0.3129 | 8.4508 | −0.1753 | 2.7036 |

Between those rows, the 1.0×10¹⁷ electrons per cm³ of a net doping of 10¹⁷ have this σ/τ, in the same unit:

```
    0.005420    -0.006210     0.000551
   -0.006210     0.014898    -0.000311
    0.000551    -0.000311     0.004782
```

Dividing by ne²/mₑ = 0.2818, also in that unit, gives 1/m in 1/mₑ:

```
    0.01923    -0.02204     0.00195
   -0.02204     0.05287    -0.00111
    0.00195    -0.00111     0.01697
```

Its principal masses are 16 along [−1 1 0], over 30 along (0.11, 0.10, 0.99) and over 30 along (0.89, 0.43, −0.14). The conductivity mass of grains side by side is their harmonic mean, 33.7 mₑ, which says only that the band is flat and its carriers are localised. The Fermi level lies 0.260 eV from the edge, inside the gap, where one parabolic band of free electrons would hold 1.08×10¹⁵ per cm³. The density-of-states mass is therefore (1.00×10¹⁷/1.08×10¹⁵)^(2/3) = 20.5 mₑ.

With four different tenths of the k-points left out of the fit, though never the two at the edges, the conductivity mass is 33.71, 33.72, 33.71 and 33.70. Its largest change, 0.042 mₑ, is taken as the error from the sampling. BoltzTraP2's four fits and sums, for both carriers, took 21 s on 4 CPUs (AMD EPYC).

Hotter carriers reach further from the edge, where a band is no longer a parabola and other valleys begin:

| Carriers | T (K) | Lightest | Middle | Heaviest | Conductivity mass | Density-of-states mass |
| --- | --- | --- | --- | --- | --- | --- |
| holes | 300 | 2.69 | 6.47 | 21.5 | 5.23 | 4.73 |
| holes | 600 | 3.73 | 12.2 | over 30 | 7.88 | 5.38 |
| holes | 900 | 5.27 | 20.1 | over 30 | 11.3 | 5.78 |
| electrons | 300 | 15.7 | over 30 | over 30 | over 30 | 20.5 |
| electrons | 600 | 28.4 | over 30 | over 30 | over 30 | 14.7 |
| electrons | 900 | over 30 | over 30 | over 30 | over 30 | 11.3 |

### The undoped crystal

A band holds carriers as N = 2(m kT/2πħ²)^(3/2) levels at its edge would, with m the density-of-states mass above. Heat then excites nᵢ = √(N_c N_v) exp(−E_g/2kT) of each kind. The gap is 2.576 eV, as these bands have it, and is kept at its value for atoms at rest.

| T (K) | N_c (per cm³) | N_v (per cm³) | E_g/2kT | nᵢ (per cm³) | Fermi level above the valence top (eV) |
| --- | --- | --- | --- | --- | --- |
| 300 | 2.33×10²¹ | 2.58×10²⁰ | 49.82 | 0.180 | 1.259 |
| 600 | 4.02×10²¹ | 8.86×10²⁰ | 24.91 | 2.87×10¹⁰ | 1.249 |
| 900 | 4.94×10²¹ | 1.81×10²¹ | 16.61 | 1.84×10¹⁴ | 1.249 |

### Limits

A mass's error bar is its largest change when a tenth of the k-points is left out of the fit. That covers the sampling alone, and not the functional or the model. Spin–orbit coupling is left out of F1-1, though heavy elements make up much of a band edge in the run that relaxed the cell, so that side's mass is uncertain. Spin–orbit coupling is left out, though it's strong in the open f shell of Yb. So the moments are of spin alone, and wherever f states carry the current these values may be off by far more than their error bars. Any open shell's filling is the one in which the run settled, and wasn't compared with others. No Boltzmann mobility is given. Moments that heat has disordered would scatter the carriers and change their bands, which this calculation leaves out. Whether the crystal can be doped is a question for its defects.

Further known sources of error: the electrons' incomplete convergence.

## Thermoelectric transport in YbVPSe2NO13 (F1)

The bands are VASP's, in r²SCAN, with a Hubbard U where the polymorph has one.

The values are those of state F1-1, which stands for the polymorph. The bands, and any rates of scattering, are those of the calculation of the carriers.

### From the bands alone

The Seebeck coefficient S is the mean entropy that a carrier takes with it, over its charge. It depends on how the time between collisions changes with energy, and not on its size, so with few carriers, all of one kind, the bands nearly settle it. Rigid bands are filled to each doping. Two simple models show how much it hangs on the scattering: one time for all carriers, and a rate in proportion to the density of states, as sound waves give. σ/τ is the conductivity for each second of that one time. A mean S is tr(σS)/tr σ, in which each direction counts by its conductivity, so off-diagonal terms can put it outside the three entries shown. The second model's rate can turn the sign of S, which is that model's doing and no prediction. Where heat excites about as many carriers as the doping gives, electrons and holes cancel in S, which then hangs on the gap and on the ratio of their times.

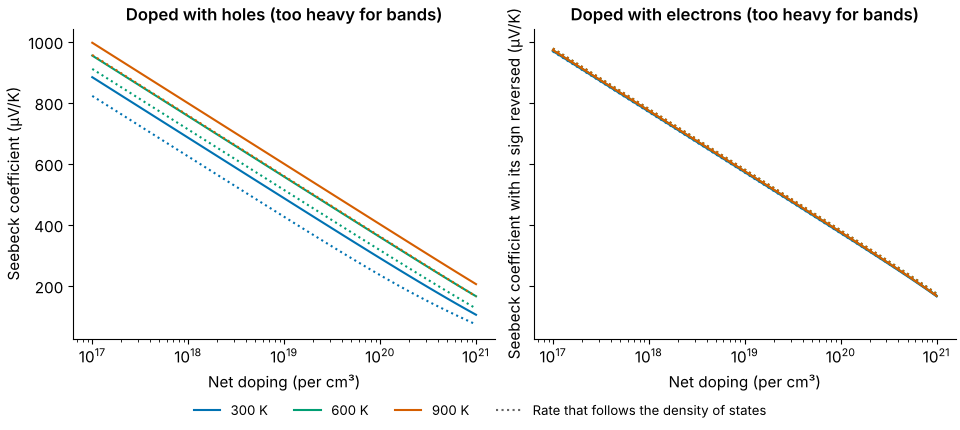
The Seebeck coefficient of YbVPSe2NO13 (F1) from its bands alone, for grains side by side. Solid lines give every carrier the same time between collisions, and dotted ones a rate of scattering in proportion to the density of states. Where the carriers are too heavy for bands, the values are only formal.

With holes, which are too heavy for band transport, so that these are formal values, BoltzTraP2's sums give the following, with S in μV/K:

| T (K) | Net doping per cm³ | Fermi level into the band (eV) | S xx | S yy | S zz | Mean S | Mean S in the second model | σ/τ (S/(m s)) |
| --- | --- | --- | --- | --- | --- | --- | --- | --- |
| 300 | 10¹⁷ | −0.203 | +898 | +869 | +857 | +883 | +822 | 5.39×10¹⁴ |
| 300 | 3×10¹⁷ | −0.175 | +803 | +774 | +763 | +789 | +727 | 1.62×10¹⁵ |
| 300 | 10¹⁸ | −0.144 | +699 | +670 | +659 | +685 | +624 | 5.38×10¹⁵ |
| 300 | 3×10¹⁸ | −0.115 | +605 | +576 | +564 | +590 | +529 | 1.61×10¹⁶ |
| 300 | 10¹⁹ | −0.084 | +501 | +472 | +461 | +487 | +426 | 5.37×10¹⁶ |
| 300 | 3×10¹⁹ | −0.055 | +407 | +377 | +367 | +393 | +333 | 1.60×10¹⁷ |
| 300 | 10²⁰ | −0.022 | +305 | +274 | +266 | +290 | +235 | 5.25×10¹⁷ |
| 300 | 3×10²⁰ | +0.012 | +214 | +180 | +180 | +200 | +153 | 1.50×10¹⁸ |
| 300 | 10²¹ | +0.060 | +118 | +73 | +101 | +105 | +73 | 4.29×10¹⁸ |
| 600 | 10¹⁷ | −0.470 | +963 | +925 | +972 | +954 | +911 | 3.58×10¹⁴ |
| 600 | 3×10¹⁷ | −0.413 | +868 | +830 | +877 | +860 | +816 | 1.07×10¹⁵ |
| 600 | 10¹⁸ | −0.351 | +765 | +727 | +773 | +756 | +712 | 3.58×10¹⁵ |
| 600 | 3×10¹⁸ | −0.294 | +670 | +632 | +679 | +661 | +617 | 1.07×10¹⁶ |
| 600 | 10¹⁹ | −0.232 | +566 | +528 | +575 | +557 | +514 | 3.57×10¹⁶ |
| 600 | 3×10¹⁹ | −0.175 | +472 | +434 | +481 | +463 | +419 | 1.07×10¹⁷ |
| 600 | 10²⁰ | −0.111 | +368 | +330 | +379 | +359 | +316 | 3.52×10¹⁷ |
| 600 | 3×10²⁰ | −0.051 | +274 | +235 | +288 | +266 | +224 | 1.02×10¹⁸ |
| 600 | 10²¹ | +0.023 | +172 | +132 | +199 | +166 | +126 | 3.04×10¹⁸ |
| 900 | 10¹⁷ | −0.760 | +997 | +975 | +1038 | +996 | +956 | 2.49×10¹⁴ |
| 900 | 3×10¹⁷ | −0.675 | +903 | +880 | +943 | +902 | +862 | 7.46×10¹⁴ |
| 900 | 10¹⁸ | −0.582 | +799 | +776 | +839 | +798 | +758 | 2.49×10¹⁵ |
| 900 | 3×10¹⁸ | −0.497 | +704 | +682 | +745 | +703 | +663 | 7.46×10¹⁵ |
| 900 | 10¹⁹ | −0.403 | +601 | +578 | +641 | +600 | +559 | 2.49×10¹⁶ |
| 900 | 3×10¹⁹ | −0.318 | +506 | +483 | +546 | +505 | +465 | 7.44×10¹⁶ |
| 900 | 10²⁰ | −0.223 | +402 | +380 | +443 | +401 | +361 | 2.46×10¹⁷ |
| 900 | 3×10²⁰ | −0.136 | +308 | +286 | +351 | +307 | +267 | 7.20×10¹⁷ |
| 900 | 10²¹ | −0.034 | +204 | +186 | +253 | +205 | +165 | 2.21×10¹⁸ |

With four different tenths of the k-points left out of the fit, the mean S at 300 K and 10¹⁹ holes per cm³ is +486.7, +486.3, +486.7 and +486.7.

With electrons, which are too heavy for band transport, so that these are formal values, BoltzTraP2's sums give the following, with S in μV/K:

| T (K) | Net doping per cm³ | Fermi level into the band (eV) | S xx | S yy | S zz | Mean S | Mean S in the second model | σ/τ (S/(m s)) |
| --- | --- | --- | --- | --- | --- | --- | --- | --- |
| 300 | 10¹⁷ | −0.260 | −971 | −981 | −957 | −969 | −968 | 8.37×10¹³ |
| 300 | 3×10¹⁷ | −0.232 | −876 | −886 | −862 | −874 | −873 | 2.51×10¹⁴ |
| 300 | 10¹⁸ | −0.200 | −773 | −783 | −758 | −771 | −769 | 8.37×10¹⁴ |
| 300 | 3×10¹⁸ | −0.172 | −678 | −688 | −664 | −676 | −675 | 2.51×10¹⁵ |
| 300 | 10¹⁹ | −0.141 | −574 | −584 | −560 | −572 | −571 | 8.36×10¹⁵ |
| 300 | 3×10¹⁹ | −0.112 | −479 | −489 | −465 | −477 | −476 | 2.50×10¹⁶ |
| 300 | 10²⁰ | −0.081 | −375 | −385 | −361 | −373 | −372 | 8.27×10¹⁶ |
| 300 | 3×10²⁰ | −0.052 | −279 | −288 | −264 | −276 | −277 | 2.42×10¹⁷ |
| 300 | 10²¹ | −0.017 | −169 | −176 | −153 | −165 | −169 | 7.38×10¹⁷ |
| 600 | 10¹⁷ | −0.548 | −974 | −978 | −966 | −972 | −978 | 4.58×10¹³ |
| 600 | 3×10¹⁷ | −0.491 | −879 | −883 | −871 | −877 | −883 | 1.37×10¹⁴ |
| 600 | 10¹⁸ | −0.429 | −776 | −779 | −767 | −774 | −779 | 4.58×10¹⁴ |
| 600 | 3×10¹⁸ | −0.372 | −681 | −684 | −673 | −679 | −684 | 1.37×10¹⁵ |
| 600 | 10¹⁹ | −0.310 | −577 | −581 | −569 | −575 | −581 | 4.57×10¹⁵ |
| 600 | 3×10¹⁹ | −0.253 | −482 | −486 | −474 | −480 | −486 | 1.37×10¹⁶ |
| 600 | 10²⁰ | −0.190 | −378 | −381 | −369 | −376 | −381 | 4.52×10¹⁶ |
| 600 | 3×10²⁰ | −0.132 | −281 | −284 | −273 | −279 | −285 | 1.32×10¹⁷ |
| 600 | 10²¹ | −0.064 | −169 | −172 | −161 | −167 | −174 | 4.03×10¹⁷ |
| 900 | 10¹⁷ | −0.838 | −973 | −976 | −968 | −972 | −978 | 3.13×10¹³ |
| 900 | 3×10¹⁷ | −0.753 | −879 | −881 | −873 | −877 | −883 | 9.40×10¹³ |
| 900 | 10¹⁸ | −0.660 | −775 | −777 | −770 | −774 | −780 | 3.13×10¹⁴ |
| 900 | 3×10¹⁸ | −0.574 | −681 | −683 | −675 | −679 | −685 | 9.39×10¹⁴ |
| 900 | 10¹⁹ | −0.481 | −577 | −579 | −571 | −575 | −581 | 3.13×10¹⁵ |
| 900 | 3×10¹⁹ | −0.395 | −482 | −484 | −476 | −480 | −486 | 9.36×10¹⁵ |
| 900 | 10²⁰ | −0.301 | −377 | −379 | −372 | −376 | −382 | 3.09×10¹⁶ |
| 900 | 3×10²⁰ | −0.214 | −280 | −282 | −275 | −279 | −285 | 9.05×10¹⁶ |
| 900 | 10²¹ | −0.113 | −168 | −170 | −163 | −167 | −174 | 2.75×10¹⁷ |

With four different tenths of the k-points left out of the fit, the mean S at 300 K and 10¹⁹ electrons per cm³ is −572.1, −572.1, −572.1 and −572.1.

### Limits

The error bar on a Seebeck coefficient from the bands alone is its largest change when a tenth of the k-points is left out of the fit. That covers the sampling alone, and not the functional or the model. Spin–orbit coupling is left out of F1-1, though heavy elements make up much of a band edge in the run that relaxed the cell, so that side's mass is uncertain. U − J is 5.1 eV on Yb f, as fixed by matching HSE06's moment in this compound. The moments were started parallel, which needn't be the lowest order, and the cell ended with 1.0 μB. That state is kept at every temperature. That parts the two spins' edges by 8 meV for holes and 1 meV for electrons. Once heat disorders the moments both spins would count alike, which can double a band's effective density of states and add up to (k/e) ln 2 to the size of its Seebeck coefficient. Spin–orbit coupling is left out, though it's strong in the open f shell of Yb. So the moments are of spin alone, and wherever f states carry the current these values may be off by far more than their error bars. Any open shell's filling is the one in which the run settled, and wasn't compared with others. No power factor is given. Moments that heat has disordered would scatter the carriers and change their bands, which this calculation leaves out. The holes are so heavy that they may hop, and the Seebeck coefficient of a band then doesn't apply. The electrons are so heavy that they may hop, and the Seebeck coefficient of a band then doesn't apply. The bands are taken as rigid, and as they are at 0 K. Whether the crystal can be doped so far, or survives these temperatures, isn't decided here.
